# Simulated properties of Cs6KTlZn6Au4Cl24, polymorph F3

The nominal charges in Cs6KTlZn6Au4Cl24 are Cs +1, K +1, Tl +1, Zn +2, Au +1 and Cl -1. A structure search gave the polymorphs and their orderings their names. “The learned potential” is the interatomic potential of that search. These logs supplement a report on the compound, whose other calculations supply the inputs that aren't derived here.

S3, one ordering of polymorph F3, as relaxed in r²SCAN+rVV10 with no U, in fractional coordinates:
P1; a 9.593, b 9.817, c 13.902, α 96.5, β 103.8, γ 90.8
Cs 0.288 0.965 0.691
Cs 0.203 0.755 0.012
Cs 0.952 0.195 0.964
Cs 0.818 0.036 0.306
Cs 0.549 0.567 0.352
Cs 0.511 0.466 0.707
K 0.983 0.533 0.591
Tl 0.883 0.640 0.153
Zn 0.492 0.151 0.021
Zn 0.148 0.735 0.401
Zn 0.826 0.850 0.688
Zn 0.387 0.079 0.425
Zn 0.654 0.824 0.907
Zn 0.765 0.199 0.596
Au 0.207 0.362 0.823
Au 0.266 0.115 0.179
Au 0.569 0.511 0.043
Au 0.115 0.318 0.296
Cl 0.183 0.299 0.657
Cl 0.757 0.309 0.462
Cl 0.841 0.336 0.738
Cl 0.039 0.777 0.763
Cl 0.234 0.418 0.991
Cl 0.482 0.231 0.182
Cl 0.594 0.311 0.945
Cl 0.284 0.059 0.932
Cl 0.819 0.667 0.923
Cl 0.432 0.734 0.854
Cl 0.554 0.710 0.141
Cl 0.675 0.995 0.041
Cl 0.908 0.700 0.386
Cl 0.270 0.651 0.538
Cl 0.208 0.653 0.260
Cl 0.891 0.338 0.196
Cl 0.495 0.937 0.337
Cl 0.057 0.986 0.156
Cl 0.173 0.978 0.434
Cl 0.331 0.307 0.411
Cl 0.529 0.123 0.587
Cl 0.702 0.968 0.793
Cl 0.888 0.002 0.586
Cl 0.686 0.679 0.594
Cs has 8 or 9 Cl at 3.31–3.99 Å; K has 7 Cl at 3.10–3.45 Å; Tl has 5 Cl at 3.08–3.20 Å; Zn has 4 Cl at 2.18–2.38 Å; Au has 2 Cl at 2.28–2.34 Å.
By those neighbours, the Cs polyhedra share corners, edges and faces with one another and form a three-dimensional network; no two K share an anion; no two Tl share an anion; the Zn polyhedra share corners with one another and form isolated groups; no two Au share an anion. All the bonds between cations and anions together form a three-dimensional network.

F3-2, an ordering of polymorph F3, as relaxed in r²SCAN+rVV10 with no U, in fractional coordinates:
P1; a 9.551, b 9.890, c 13.865, α 83.6, β 76.8, γ 89.5
Cs 0.710 0.043 0.691
Cs 0.776 0.241 0.016
Cs 0.055 0.798 0.969
Cs 0.181 0.954 0.309
Cs 0.447 0.426 0.357
Cs 0.502 0.540 0.696
K 0.104 0.360 0.160
Tl 0.017 0.470 0.587
Zn 0.521 0.849 0.018
Zn 0.850 0.256 0.398
Zn 0.168 0.151 0.692
Zn 0.609 0.920 0.425
Zn 0.336 0.175 0.913
Zn 0.235 0.806 0.600
Au 0.804 0.641 0.814
Au 0.743 0.884 0.178
Au 0.431 0.505 0.033
Au 0.885 0.680 0.301
Cl 0.822 0.714 0.649
Cl 0.256 0.693 0.466
Cl 0.166 0.667 0.740
Cl 0.956 0.232 0.764
Cl 0.780 0.579 0.981
Cl 0.533 0.763 0.177
Cl 0.423 0.703 0.929
Cl 0.727 0.941 0.929
Cl 0.159 0.322 0.942
Cl 0.552 0.269 0.853
Cl 0.426 0.310 0.138
Cl 0.336 0.006 0.046
Cl 0.090 0.284 0.384
Cl 0.723 0.345 0.532
Cl 0.789 0.342 0.257
Cl 0.111 0.658 0.203
Cl 0.504 0.062 0.332
Cl 0.946 0.016 0.155
Cl 0.824 0.017 0.435
Cl 0.665 0.693 0.411
Cl 0.470 0.886 0.588
Cl 0.288 0.030 0.800
Cl 0.107 0.000 0.590
Cl 0.317 0.313 0.601
Cs has 8 or 9 Cl at 3.32–4.03 Å; K has 5 Cl at 3.00–3.08 Å; Tl has 7 Cl at 3.11–3.56 Å; Zn has 4 Cl at 2.19–2.37 Å; Au has 2 Cl at 2.28–2.34 Å.
By those neighbours, the Cs polyhedra share corners, edges and faces with one another and form a three-dimensional network; no two K share an anion; no two Tl share an anion; the Zn polyhedra share corners with one another and form isolated groups; no two Au share an anion. All the bonds between cations and anions together form a three-dimensional network.

A calculation below may use another cell or other axes, or relax the structure again.

## Thermal expansion and heat capacity of polymorph F3

The phonons here are calculated in the learned interatomic potential that was used for the structure search.

A harmonic crystal doesn't expand. A real one does because its frequencies change with strain, so that straining it can lower the phonons' free energy at the cost of some elastic energy. Two routes are taken. The first expands to first order about the static structure, which gives every direction. The second finds the least of the free energy over several volumes, which also gives the bulk modulus against temperature, but it keeps the static shape of the cell at each volume. Neither includes the change of frequency that the phonons' own amplitudes bring.

Polymorph F3 is an ensemble of orderings, and the values are those of ordering S3 (P1, 42 atoms) alone. It stands for 94% of the weight at 300 K, which is its own and that of any other orderings that weren't calculated and are assigned to it. It is periodic, so disorder among the sites isn't included.

### Ordering S3

The ordering (P1, 42 atoms) was taken from DFT and relaxed again in the learned potential, since phonons need a structure at rest in the forces that are used. Its volume went from 30.059 to 30.238 Å³ per atom, a change of 0.6%, and the furthest that an atom moved within the cell was 0.095 Å. The conventional cell is then a = 9.586, b = 9.844 and c = 13.946 Å, with α = 96.0°, β = 103.8° and γ = 90.6°.

The force constants come from moving each of the 42 atoms of the primitive cell by ±0.02 Å along three axes, in a supercell of 210 atoms whose shortest repeat is 18.7 Å. On a mesh of 8×8×6 wave vectors, which avoids Γ, the frequencies reach 10.63 THz and average 4.01 THz. As interpolated, the lowest is imaginary, at 0.07i THz, and the 0.07% of the modes that are imaginary or under 0.1 THz are left out of every sum.

The softest interpolated modes were calculated again in supercells that hold their wave vectors, which are given in the conventional cell's reciprocal axes.

| q | Atoms in the supercell | Lowest mode as interpolated (THz) | Calculated directly (THz) |
| --- | --- | --- | --- |
| (−1/19, 1/19, −5/19) | 798 | 0.08i | 0.16 |
| (0, 1/5, 0) | 210 | 0.09i | 0.18 |

The mesh's modes are spread as follows, per atom of the crystal. Each mode is divided among the elements by their shares of its kinetic energy.

| Frequency (THz) | All | Cl | K | Zn | Cs | Au | Tl |
| --- | --- | --- | --- | --- | --- | --- | --- |
| 0.00 to 0.35 | 0.0366 | 0.0094 | 0.0003 | 0.0022 | 0.0061 | 0.0155 | 0.0030 |
| 0.35 to 0.71 | 0.1354 | 0.0320 | 0.0013 | 0.0097 | 0.0329 | 0.0410 | 0.0185 |
| 0.71 to 1.06 | 0.2235 | 0.0540 | 0.0037 | 0.0192 | 0.0723 | 0.0560 | 0.0183 |
| 1.06 to 1.42 | 0.2396 | 0.0560 | 0.0047 | 0.0256 | 0.0938 | 0.0494 | 0.0101 |
| 1.42 to 1.77 | 0.2262 | 0.0567 | 0.0041 | 0.0278 | 0.0761 | 0.0537 | 0.0078 |
| 1.77 to 2.13 | 0.1897 | 0.0746 | 0.0046 | 0.0312 | 0.0550 | 0.0201 | 0.0043 |
| 2.13 to 2.48 | 0.1749 | 0.0859 | 0.0061 | 0.0420 | 0.0296 | 0.0075 | 0.0037 |
| 2.48 to 2.84 | 0.1813 | 0.1188 | 0.0066 | 0.0305 | 0.0195 | 0.0040 | 0.0019 |
| 2.84 to 3.19 | 0.1293 | 0.0822 | 0.0056 | 0.0271 | 0.0113 | 0.0022 | 0.0009 |
| 3.19 to 3.54 | 0.1988 | 0.1468 | 0.0100 | 0.0244 | 0.0116 | 0.0050 | 0.0009 |
| 3.54 to 3.90 | 0.1566 | 0.1253 | 0.0055 | 0.0146 | 0.0072 | 0.0033 | 0.0007 |
| 3.90 to 4.25 | 0.1638 | 0.1351 | 0.0052 | 0.0146 | 0.0063 | 0.0019 | 0.0007 |
| 4.25 to 4.61 | 0.1106 | 0.0899 | 0.0067 | 0.0089 | 0.0041 | 0.0007 | 0.0004 |
| 4.61 to 4.96 | 0.0629 | 0.0520 | 0.0060 | 0.0021 | 0.0020 | 0.0007 | 0.0001 |
| 4.96 to 5.32 | 0.0086 | 0.0071 | 0.0008 | 0.0001 | 0.0004 | 0.0002 | 0.0000 |
| 6.03 to 6.38 | 0.0174 | 0.0128 | 0.0000 | 0.0045 | 0.0000 | 0.0000 | 0.0000 |
| 6.38 to 6.74 | 0.0303 | 0.0223 | 0.0000 | 0.0079 | 0.0000 | 0.0000 | 0.0000 |
| 6.74 to 7.09 | 0.0476 | 0.0361 | 0.0000 | 0.0114 | 0.0000 | 0.0000 | 0.0000 |
| 7.09 to 7.44 | 0.0714 | 0.0533 | 0.0000 | 0.0177 | 0.0000 | 0.0003 | 0.0000 |
| 7.44 to 7.80 | 0.0238 | 0.0192 | 0.0000 | 0.0044 | 0.0000 | 0.0002 | 0.0000 |
| 7.80 to 8.15 | 0.0476 | 0.0366 | 0.0000 | 0.0108 | 0.0000 | 0.0002 | 0.0000 |
| 8.15 to 8.51 | 0.0476 | 0.0399 | 0.0000 | 0.0074 | 0.0000 | 0.0003 | 0.0000 |
| 8.51 to 8.86 | 0.0714 | 0.0596 | 0.0000 | 0.0107 | 0.0000 | 0.0010 | 0.0000 |
| 8.86 to 9.22 | 0.0476 | 0.0380 | 0.0000 | 0.0096 | 0.0000 | 0.0000 | 0.0000 |
| 9.22 to 9.57 | 0.1136 | 0.0995 | 0.0000 | 0.0132 | 0.0000 | 0.0009 | 0.0000 |
| 9.57 to 9.93 | 0.0769 | 0.0524 | 0.0000 | 0.0243 | 0.0000 | 0.0002 | 0.0000 |
| 9.93 to 10.28 | 0.1164 | 0.0832 | 0.0000 | 0.0173 | 0.0000 | 0.0159 | 0.0000 |
| 10.28 to 10.63 | 0.0502 | 0.0357 | 0.0000 | 0.0094 | 0.0000 | 0.0052 | 0.0000 |

#### Heat capacity and entropy

With x = hν/kT, a mode adds k·x²eˣ/(eˣ − 1)² to the heat capacity, k[x/(eˣ − 1) − ln(1 − e⁻ˣ)] to the entropy, and hν/2 + kT ln(1 − e⁻ˣ) to the free energy. These are averaged over the mesh, and given per atom. The mean square frequency is 25.36 THz², which corresponds to a Debye temperature of (h/k)·√(5⟨ν²⟩/3) = 312 K.

| T (K) | Free energy (meV) | Energy (meV) | Entropy (k) | Cv (k) | Cv (J/(g K)) |
| --- | --- | --- | --- | --- | --- |
| 0 | 24.86 | 24.86 | 0.0000 | 0.0000 | 0.0000 |
| 30 | 24.22 | 25.92 | 0.6566 | 0.9448 | 0.1074 |
| 40 | 23.52 | 26.87 | 0.9704 | 1.2402 | 0.1410 |
| 50 | 22.55 | 28.04 | 1.2735 | 1.4770 | 0.1679 |
| 75 | 19.05 | 31.71 | 1.9583 | 1.8974 | 0.2157 |
| 100 | 14.19 | 36.12 | 2.5452 | 2.1792 | 0.2477 |
| 125 | 8.14 | 41.04 | 3.0540 | 2.3773 | 0.2702 |
| 150 | 1.07 | 46.32 | 3.5006 | 2.5180 | 0.2862 |
| 200 | −15.69 | 57.59 | 4.2516 | 2.6933 | 0.3062 |
| 250 | −35.37 | 69.42 | 4.8640 | 2.7906 | 0.3172 |
| 300 | −57.46 | 81.58 | 5.3784 | 2.8488 | 0.3239 |
| 350 | −81.61 | 93.94 | 5.8205 | 2.8860 | 0.3281 |
| 400 | −107.54 | 106.43 | 6.2076 | 2.9109 | 0.3309 |
| 450 | −135.04 | 119.01 | 6.5516 | 2.9285 | 0.3329 |
| 500 | −163.95 | 131.66 | 6.8608 | 2.9413 | 0.3344 |
| 600 | −225.46 | 157.08 | 7.3987 | 2.9582 | 0.3363 |
| 700 | −291.23 | 182.62 | 7.8555 | 2.9686 | 0.3375 |
| 800 | −360.67 | 208.24 | 8.2524 | 2.9754 | 0.3382 |
| 900 | −433.33 | 233.90 | 8.6031 | 2.9800 | 0.3388 |
| 1000 | −508.84 | 259.59 | 8.9173 | 2.9834 | 0.3392 |

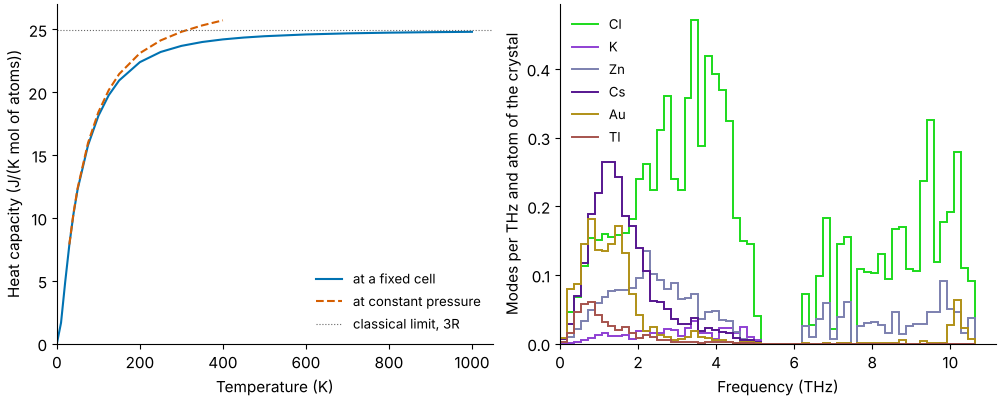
The lattice's heat capacity in ordering S3 (left), and the density of the phonons from which it comes, divided among the elements by their shares of each mode's kinetic energy (right). The curve at constant pressure ends before the strain from warming passes 1.7% in the mean or 3% in one direction.

#### Stiffness

The cell was strained by ±0.6% in each of the six Voigt directions, with shears as engineering strains, and its atoms were relaxed each time. x, y and z are the Cartesian axes in which the conventional cell's unit vectors are a = (1.000, 0.000, −0.001), b = (−0.011, 1.000, −0.001), c = (−0.239, −0.106, 0.965). Stresses are in GPa, and positive in tension.

| Strain | xx | yy | zz | yz | xz | xy | Energy (meV/atom) | Largest shift (Å) |
| --- | --- | --- | --- | --- | --- | --- | --- | --- |
| +xx | 0.137 | 0.046 | 0.048 | −0.008 | 0.005 | 0.012 | 0.081 | 0.020 |
| −xx | −0.147 | −0.050 | −0.050 | 0.009 | −0.006 | −0.013 | 0.085 | 0.019 |
| +yy | 0.047 | 0.106 | 0.052 | 0.000 | −0.004 | 0.002 | 0.063 | 0.032 |
| −yy | −0.049 | −0.114 | −0.056 | 0.000 | 0.005 | −0.002 | 0.066 | 0.030 |
| +zz | 0.048 | 0.051 | 0.104 | −0.018 | 0.005 | −0.006 | 0.062 | 0.026 |
| −zz | −0.051 | −0.056 | −0.111 | 0.018 | −0.005 | 0.006 | 0.064 | 0.026 |
| +yz | −0.009 | −0.001 | −0.019 | 0.022 | −0.006 | −0.001 | 0.015 | 0.022 |
| −yz | 0.008 | −0.001 | 0.017 | −0.023 | 0.006 | 0.001 | 0.013 | 0.020 |
| +xz | 0.005 | −0.005 | 0.005 | −0.006 | 0.029 | −0.007 | 0.017 | 0.018 |
| −xz | −0.006 | 0.004 | −0.005 | 0.006 | −0.029 | 0.007 | 0.019 | 0.020 |
| +xy | 0.012 | 0.001 | −0.006 | −0.001 | −0.007 | 0.027 | 0.017 | 0.018 |
| −xy | −0.012 | −0.002 | 0.006 | 0.001 | 0.007 | −0.028 | 0.018 | 0.018 |

Each column of the stiffness is the difference between two such stresses over 0.012. So C₁₁ = (0.137 − (−0.147))/0.012 = 23.7 GPa. Making the matrix symmetric and giving it the relaxed structure's symmetry changes no entry by more than 0.1 GPa.

| C (GPa) | xx | yy | zz | yz | xz | xy |
| --- | --- | --- | --- | --- | --- | --- |
| xx | 23.7 | 8.0 | 8.2 | −1.4 | 0.9 | 2.0 |
| yy | 8.0 | 18.3 | 9.0 | 0.0 | −0.7 | 0.3 |
| zz | 8.2 | 9.0 | 17.9 | −3.0 | 0.8 | −1.0 |
| yz | −1.4 | 0.0 | −3.0 | 3.8 | −1.0 | −0.2 |
| xz | 0.9 | −0.7 | 0.8 | −1.0 | 4.9 | −1.1 |
| xy | 2.0 | 0.3 | −1.0 | −0.2 | −1.1 | 4.6 |

Its least eigenvalue is 2.3 GPa, so it resists every strain. Its inverse is the compliance S, and one over the sum of S's upper left nine entries is the static bulk modulus under even pressure, 11.5 GPa.

#### Grüneisen parameters

The force constants were calculated again in each of the twelve strained cells. A mode with eigenvector e and angular frequency ω then has γᵢ = −⟨e|∂D/∂εᵢ|e⟩/(2ω²) = −∂ln ω/∂εᵢ, where D is the dynamical matrix, and its volume parameter is the mean of γ along x, y and z. The optical modes at Γ are these. Modes within 0.005 THz share their mean. No separate long-range electric term is added to the phonons, so the splitting of longitudinal from transverse optical modes is missing at Γ and rough near it.

| Mode | THz | Mostly | γ xx | γ yy | γ zz | γ volume |
| --- | --- | --- | --- | --- | --- | --- |
| 4 | 0.34 | Au 55% | 3.54 | 6.01 | −0.79 | 2.92 |
| 5 | 0.50 | Au 29% | 1.32 | 5.75 | −0.09 | 2.33 |
| 6 | 0.60 | Cs 32% | 2.59 | 3.63 | 0.29 | 2.17 |
| 7 | 0.65 | Cl 29% | 2.69 | 0.09 | 0.33 | 1.04 |
| 8 | 0.69 | Cl 30% | 2.99 | 2.01 | 1.02 | 2.01 |
| 9 | 0.70 | Tl 40% | 1.58 | 3.17 | −0.61 | 1.38 |
| 10 | 0.74 | Cs 32% | 1.29 | 0.41 | 0.62 | 0.77 |
| 11 | 0.80 | Au 35% | 1.31 | 3.20 | 2.31 | 2.27 |
| 12 | 0.84 | Cs 34% | 2.02 | 1.22 | 1.36 | 1.53 |
| 13 | 0.88 | Cs 39% | 2.52 | 2.12 | 2.11 | 2.25 |
| 14 | 0.94 | Cs 25% | 1.35 | 2.34 | 2.14 | 1.94 |
| 15 | 0.98 | Cs 37% | 1.97 | 1.27 | 2.35 | 1.86 |
| 16 | 1.00 | Cl 27% | 0.62 | 3.36 | 2.57 | 2.18 |
| 17 | 1.06 | Cs 40% | 1.22 | 2.16 | 1.71 | 1.70 |
| 18 | 1.08 | Cs 51% | 1.42 | 0.49 | 1.33 | 1.08 |
| 19 | 1.11 | Cl 35% | 0.24 | 0.79 | 1.11 | 0.71 |
| 20 | 1.13 | Cs 49% | 2.25 | 1.48 | 1.66 | 1.80 |
| 21 | 1.19 | Au 35% | 1.47 | 1.80 | 1.91 | 1.72 |
| 22 | 1.24 | Cs 48% | 1.31 | 1.27 | 0.94 | 1.17 |
| 23 | 1.28 | Cs 48% | 0.75 | 1.05 | 1.66 | 1.15 |
| 24 | 1.31 | Cs 38% | 1.36 | 1.40 | 0.69 | 1.15 |
| 25 | 1.35 | Cs 35% | 0.84 | 2.03 | 1.19 | 1.35 |
| 26 | 1.36 | Au 34% | 1.61 | 1.64 | 1.90 | 1.72 |
| 27 | 1.43 | Cs 43% | 1.73 | 1.04 | 1.36 | 1.38 |
| 28 | 1.45 | Cs 37% | 0.99 | 1.06 | 2.19 | 1.41 |
| 29 | 1.48 | Cs 53% | 1.21 | 2.29 | 1.11 | 1.54 |
| 30 | 1.51 | Au 35% | 1.09 | 1.27 | 1.43 | 1.26 |
| 31 | 1.53 | Cs 33% | 1.66 | 2.04 | 2.44 | 2.05 |
| 32 | 1.59 | Cs 39% | 1.37 | 1.45 | 1.93 | 1.58 |
| 33 | 1.63 | Cs 32% | 1.75 | 2.67 | 2.10 | 2.17 |
| 34 | 1.69 | Cl 35% | 1.70 | 1.42 | 1.52 | 1.55 |
| 35 | 1.72 | Au 31% | 1.48 | 1.43 | 1.20 | 1.37 |
| 36 | 1.75 | Cs 37% | 1.09 | 1.24 | 1.60 | 1.31 |
| 37 | 1.80 | Cs 36% | 2.75 | 1.37 | 1.79 | 1.97 |
| 38 | 1.85 | Cl 29% | 1.28 | 1.09 | 1.36 | 1.25 |
| 39 | 1.87 | Cs 39% | 1.64 | 1.70 | 1.78 | 1.71 |
| 40 | 1.91 | Cs 41% | 2.04 | 1.13 | 0.85 | 1.34 |
| 41 | 1.94 | Cl 46% | 0.39 | 1.37 | 1.66 | 1.14 |
| 42 | 1.97 | Cl 40% | 1.36 | 1.63 | 1.29 | 1.43 |
| 43 | 2.07 | Cl 53% | 1.05 | 1.87 | 1.72 | 1.55 |
| 44 | 2.11 | Cs 37% | 1.59 | 1.51 | 1.61 | 1.57 |
| 45 | 2.14 | Cl 48% | 1.88 | 1.72 | 1.72 | 1.77 |
| 46 | 2.20 | Cl 42% | 1.30 | 0.84 | 1.28 | 1.14 |
| 47 | 2.23 | Cl 53% | 0.40 | 1.99 | 2.25 | 1.55 |
| 48 | 2.26 | Cl 45% | 1.42 | 2.28 | 2.32 | 2.01 |
| 49 | 2.35 | Cl 54% | 1.25 | 1.29 | 1.16 | 1.23 |
| 50 | 2.39 | Cl 46% | 1.06 | 1.36 | 1.41 | 1.28 |
| 51 | 2.44 | Cl 61% | 0.78 | 1.27 | 1.62 | 1.22 |
| 52 | 2.48 | Cl 48% | 1.44 | 1.24 | 1.23 | 1.30 |
| 53 | 2.54 | Cl 60% | 0.90 | 1.03 | 1.53 | 1.15 |
| 54 | 2.57 | Cl 71% | 1.42 | 1.49 | 1.64 | 1.52 |
| 55 | 2.61 | Cl 60% | 1.42 | 1.43 | 1.07 | 1.31 |
| 56 | 2.69 | Cl 71% | 0.87 | 1.32 | 1.84 | 1.34 |
| 57 | 2.70 | Cl 61% | 1.20 | 0.89 | 1.10 | 1.06 |
| 58 | 2.75 | Cl 75% | 2.16 | 1.59 | 1.31 | 1.69 |
| 59 | 2.76 | Cl 76% | 1.50 | 1.35 | 1.50 | 1.45 |
| 60 | 2.87 | Cl 56% | 1.64 | 1.59 | 1.27 | 1.50 |
| 61 | 2.95 | Cl 60% | 0.87 | 0.63 | 0.83 | 0.78 |
| 62 | 2.98 | Cl 67% | 1.45 | 1.10 | 1.05 | 1.20 |
| 63 | 3.05 | Cl 62% | 1.11 | 1.77 | 1.12 | 1.34 |
| 64 | 3.13 | Cl 64% | 1.36 | 0.70 | 0.81 | 0.96 |
| 65 | 3.16 | Cl 64% | 1.30 | 1.43 | 0.95 | 1.23 |
| 66 | 3.26 | Cl 78% | 0.91 | 1.22 | 0.91 | 1.01 |
| 67 | 3.31 | Cl 78% | 0.88 | 0.74 | 1.26 | 0.96 |
| 68 | 3.35 | Cl 69% | 1.05 | 1.19 | 1.04 | 1.09 |
| 69 | 3.36 | Cl 71% | 0.87 | 1.03 | 0.89 | 0.93 |
| 70 | 3.41 | Cl 74% | 0.98 | 1.31 | 1.06 | 1.12 |
| 71 | 3.46 | Cl 67% | 0.98 | 0.81 | 0.71 | 0.83 |
| 72 | 3.51 | Cl 76% | 1.02 | 1.07 | 1.07 | 1.06 |
| 73 | 3.52 | Cl 76% | 1.02 | 1.07 | 1.07 | 1.06 |
| 74 | 3.55 | Cl 77% | 0.74 | 0.88 | 1.07 | 0.90 |
| 75 | 3.58 | Cl 74% | 0.82 | 1.02 | 1.06 | 0.97 |
| 76 | 3.62 | Cl 85% | 1.09 | 1.32 | 1.30 | 1.24 |
| 77 | 3.72 | Cl 80% | 1.10 | 0.82 | 0.99 | 0.97 |
| 78 | 3.80 | Cl 81% | 1.20 | 0.85 | 0.76 | 0.94 |
| 79 | 3.83 | Cl 79% | 1.09 | 1.21 | 1.24 | 1.18 |
| 80 | 3.90 | Cl 83% | 1.02 | 0.91 | 1.03 | 0.98 |
| 81 | 3.94 | Cl 86% | 0.74 | 0.92 | 1.57 | 1.08 |
| 82 | 3.95 | Cl 81% | 0.96 | 0.75 | 0.79 | 0.83 |
| 83 | 4.06 | Cl 82% | 1.07 | 0.65 | 1.02 | 0.91 |
| 84 | 4.12 | Cl 79% | 1.45 | 0.72 | 0.82 | 1.00 |
| 85 | 4.15 | Cl 87% | 1.13 | 0.91 | 1.48 | 1.17 |
| 86 | 4.21 | Cl 84% | 1.31 | 0.89 | 0.78 | 0.99 |
| 87 | 4.24 | Cl 87% | 1.13 | 1.21 | 1.34 | 1.23 |
| 88 | 4.26 | Cl 83% | 0.98 | 0.89 | 0.84 | 0.90 |
| 89 | 4.34 | Cl 80% | 0.87 | 0.89 | 0.84 | 0.86 |
| 90 | 4.39 | Cl 70% | 1.76 | 1.63 | 0.88 | 1.42 |
| 91 | 4.56 | Cl 87% | 1.19 | 0.96 | 0.54 | 0.90 |
| 92 | 4.64 | Cl 75% | 1.20 | 1.81 | 0.69 | 1.24 |
| 93 | 4.78 | Cl 90% | 1.74 | 0.71 | 0.77 | 1.07 |
| 94 | 4.91 | Cl 85% | 0.68 | 2.09 | 0.54 | 1.10 |
| 95 | 6.32 | Cl 74% | 0.85 | 1.27 | 0.46 | 0.86 |
| 96 | 6.66 | Cl 73% | 0.32 | 0.57 | 0.39 | 0.43 |
| 97 | 6.90 | Cl 75% | 0.37 | 0.26 | 0.56 | 0.40 |
| 98 | 6.92 | Cl 78% | 0.62 | 0.46 | 0.33 | 0.47 |
| 99 | 7.18 | Cl 79% | 0.45 | 0.98 | 0.12 | 0.51 |
| 100 | 7.24 | Cl 75% | 0.53 | 0.44 | 0.16 | 0.37 |
| 101 | 7.28 | Cl 70% | 0.46 | 0.30 | 0.34 | 0.37 |
| 102 | 7.69 | Cl 80% | 0.36 | 0.38 | 0.32 | 0.35 |
| 103 | 7.86 | Cl 78% | 0.66 | 0.46 | 0.32 | 0.48 |
| 104 | 8.10 | Cl 74% | −0.07 | −0.11 | 0.55 | 0.12 |
| 105 | 8.18 | Cl 84% | 0.52 | 0.27 | 0.14 | 0.31 |
| 106 | 8.32 | Cl 86% | 0.37 | 0.14 | 0.47 | 0.33 |
| 107 | 8.60 | Cl 79% | 0.51 | 0.29 | 0.13 | 0.31 |
| 108 | 8.63 | Cl 75% | 0.66 | 0.31 | −0.07 | 0.30 |
| 109 | 8.73 | Cl 95% | 0.43 | 0.20 | −0.31 | 0.11 |
| 110 | 8.96 | Cl 81% | 0.18 | 0.13 | 0.37 | 0.23 |
| 111 | 9.07 | Cl 81% | 0.24 | 0.34 | 0.46 | 0.35 |
| 112 | 9.26 | Cl 94% | −0.19 | −0.15 | 0.14 | −0.07 |
| 113 | 9.34 | Cl 82% | 0.33 | 0.02 | 0.25 | 0.20 |
| 114 | 9.49 | Cl 94% | 0.11 | −0.06 | 0.09 | 0.05 |
| 115 | 9.50 | Cl 96% | −0.05 | −0.01 | 0.00 | −0.02 |
| 116 | 9.57 | Cl 65% | 0.15 | 0.18 | 0.34 | 0.22 |
| 117 | 9.62 | Cl 74% | 0.40 | 0.10 | 0.26 | 0.25 |
| 118 | 9.76 | Cl 66% | 0.43 | 0.54 | 0.56 | 0.51 |
| 119 | 9.84 | Cl 67% | 0.39 | 0.24 | 0.32 | 0.32 |
| 120 | 9.95 | Cl 62% | 0.15 | −0.03 | 0.12 | 0.08 |
| 121 | 10.03 | Cl 79% | 0.38 | 0.02 | −0.01 | 0.13 |
| 122 | 10.11 | Cl 72% | 0.22 | 0.00 | 0.12 | 0.11 |
| 123 | 10.16 | Cl 70% | 0.20 | 0.04 | 0.13 | 0.12 |
| 124 | 10.24 | Cl 73% | −0.12 | 0.04 | 0.00 | −0.03 |
| 125 | 10.33 | Cl 75% | −0.07 | 0.10 | 0.02 | 0.02 |
| 126 | 10.56 | Cl 68% | 0.20 | 0.38 | 0.11 | 0.23 |

Over the whole mesh, with the branches numbered by frequency at each wave vector:

| Branch | Range (THz) | Mean γ | Its standard deviation | Heat capacity at 300 K (k) | Mostly |
| --- | --- | --- | --- | --- | --- |
| 1 | 0.07i to 0.35 | 4.33 | 4.64 | 0.917 | Au 45% |
| 2 | 0.09 to 0.47 | 2.69 | 0.92 | 0.994 | Au 33% |
| 3 | 0.19 to 0.55 | 2.70 | 0.89 | 1.000 | Au 31% |
| 4 | 0.33 to 0.61 | 2.26 | 0.57 | 0.999 | Au 30% |
| 5 | 0.44 to 0.65 | 1.95 | 0.50 | 0.999 | Au 31% |
| 6 | 0.51 to 0.69 | 2.07 | 0.40 | 0.999 | Au 30% |
| 7 | 0.60 to 0.74 | 1.99 | 0.48 | 0.999 | Au 30% |
| 8 | 0.66 to 0.77 | 1.96 | 0.49 | 0.999 | Au 30% |
| 9 | 0.69 to 0.79 | 1.74 | 0.44 | 0.999 | Au 29% |
| 10 | 0.73 to 0.84 | 1.84 | 0.39 | 0.999 | Cs 30% |
| 11 | 0.78 to 0.87 | 1.82 | 0.34 | 0.999 | Cs 30% |
| 12 | 0.83 to 0.91 | 1.79 | 0.25 | 0.998 | Cs 33% |
| 13 | 0.87 to 0.95 | 1.75 | 0.26 | 0.998 | Cs 32% |
| 14 | 0.90 to 0.99 | 1.74 | 0.27 | 0.998 | Cs 35% |
| 15 | 0.94 to 1.03 | 1.76 | 0.26 | 0.998 | Cs 36% |
| 16 | 0.99 to 1.07 | 1.77 | 0.25 | 0.998 | Cs 37% |
| 17 | 1.01 to 1.10 | 1.72 | 0.23 | 0.998 | Cs 39% |
| 18 | 1.06 to 1.14 | 1.66 | 0.32 | 0.997 | Cs 39% |
| 19 | 1.09 to 1.16 | 1.64 | 0.27 | 0.997 | Cs 39% |
| 20 | 1.13 to 1.19 | 1.68 | 0.25 | 0.997 | Cs 38% |
| 21 | 1.17 to 1.25 | 1.70 | 0.26 | 0.997 | Cs 40% |
| 22 | 1.20 to 1.28 | 1.65 | 0.25 | 0.997 | Cs 42% |
| 23 | 1.23 to 1.31 | 1.59 | 0.29 | 0.997 | Cs 40% |
| 24 | 1.27 to 1.34 | 1.55 | 0.22 | 0.996 | Cs 40% |
| 25 | 1.31 to 1.37 | 1.52 | 0.19 | 0.996 | Cs 39% |
| 26 | 1.34 to 1.41 | 1.41 | 0.17 | 0.996 | Cs 36% |
| 27 | 1.37 to 1.45 | 1.42 | 0.18 | 0.996 | Cs 40% |
| 28 | 1.40 to 1.48 | 1.42 | 0.21 | 0.996 | Cs 37% |
| 29 | 1.45 to 1.52 | 1.40 | 0.19 | 0.995 | Cs 36% |
| 30 | 1.49 to 1.54 | 1.39 | 0.19 | 0.995 | Cs 36% |
| 31 | 1.52 to 1.60 | 1.37 | 0.24 | 0.995 | Cs 34% |
| 32 | 1.55 to 1.63 | 1.41 | 0.20 | 0.995 | Cs 34% |
| 33 | 1.59 to 1.66 | 1.50 | 0.22 | 0.994 | Cs 33% |
| 34 | 1.62 to 1.70 | 1.50 | 0.17 | 0.994 | Cs 31% |
| 35 | 1.67 to 1.73 | 1.52 | 0.17 | 0.994 | Cs 30% |
| 36 | 1.70 to 1.78 | 1.46 | 0.18 | 0.994 | Cs 30% |
| 37 | 1.75 to 1.82 | 1.50 | 0.18 | 0.993 | Cs 34% |
| 38 | 1.79 to 1.86 | 1.52 | 0.20 | 0.993 | Cs 34% |
| 39 | 1.84 to 1.91 | 1.57 | 0.18 | 0.993 | Cl 38% |
| 40 | 1.88 to 1.94 | 1.58 | 0.18 | 0.992 | Cl 38% |
| 41 | 1.93 to 2.01 | 1.35 | 0.16 | 0.992 | Cl 42% |
| 42 | 1.97 to 2.03 | 1.38 | 0.18 | 0.992 | Cl 41% |
| 43 | 2.01 to 2.09 | 1.60 | 0.24 | 0.991 | Cl 45% |
| 44 | 2.05 to 2.14 | 1.70 | 0.27 | 0.991 | Cl 47% |
| 45 | 2.09 to 2.17 | 1.42 | 0.20 | 0.990 | Cl 48% |
| 46 | 2.14 to 2.20 | 1.44 | 0.22 | 0.990 | Cl 48% |
| 47 | 2.19 to 2.24 | 1.55 | 0.16 | 0.990 | Cl 47% |
| 48 | 2.23 to 2.29 | 1.52 | 0.16 | 0.989 | Cl 47% |
| 49 | 2.28 to 2.35 | 1.39 | 0.10 | 0.989 | Cl 48% |
| 50 | 2.30 to 2.44 | 1.30 | 0.10 | 0.988 | Cl 51% |
| 51 | 2.38 to 2.47 | 1.19 | 0.11 | 0.988 | Cl 51% |
| 52 | 2.43 to 2.51 | 1.27 | 0.13 | 0.987 | Cl 59% |
| 53 | 2.49 to 2.56 | 1.28 | 0.11 | 0.986 | Cl 63% |
| 54 | 2.54 to 2.60 | 1.27 | 0.15 | 0.986 | Cl 62% |
| 55 | 2.59 to 2.64 | 1.25 | 0.09 | 0.986 | Cl 62% |
| 56 | 2.64 to 2.71 | 1.30 | 0.11 | 0.985 | Cl 68% |
| 57 | 2.67 to 2.74 | 1.29 | 0.09 | 0.985 | Cl 69% |
| 58 | 2.71 to 2.77 | 1.35 | 0.08 | 0.984 | Cl 74% |
| 59 | 2.76 to 2.84 | 1.40 | 0.12 | 0.983 | Cl 64% |
| 60 | 2.82 to 2.88 | 1.20 | 0.15 | 0.983 | Cl 59% |
| 61 | 2.87 to 2.94 | 1.22 | 0.15 | 0.982 | Cl 62% |
| 62 | 2.94 to 3.01 | 1.35 | 0.13 | 0.981 | Cl 61% |
| 63 | 3.01 to 3.06 | 1.24 | 0.11 | 0.981 | Cl 63% |
| 64 | 3.09 to 3.17 | 1.05 | 0.09 | 0.979 | Cl 67% |
| 65 | 3.14 to 3.23 | 1.06 | 0.07 | 0.979 | Cl 72% |
| 66 | 3.20 to 3.27 | 1.03 | 0.10 | 0.978 | Cl 72% |
| 67 | 3.25 to 3.33 | 0.96 | 0.07 | 0.977 | Cl 74% |
| 68 | 3.30 to 3.37 | 1.08 | 0.07 | 0.977 | Cl 75% |
| 69 | 3.35 to 3.42 | 1.10 | 0.07 | 0.976 | Cl 75% |
| 70 | 3.40 to 3.45 | 1.06 | 0.10 | 0.975 | Cl 72% |
| 71 | 3.44 to 3.50 | 0.99 | 0.10 | 0.975 | Cl 72% |
| 72 | 3.48 to 3.53 | 0.95 | 0.12 | 0.974 | Cl 75% |
| 73 | 3.50 to 3.57 | 0.96 | 0.09 | 0.974 | Cl 78% |
| 74 | 3.53 to 3.62 | 0.91 | 0.06 | 0.973 | Cl 79% |
| 75 | 3.57 to 3.69 | 0.97 | 0.05 | 0.972 | Cl 75% |
| 76 | 3.62 to 3.76 | 1.02 | 0.11 | 0.971 | Cl 82% |
| 77 | 3.72 to 3.81 | 1.01 | 0.06 | 0.970 | Cl 82% |
| 78 | 3.76 to 3.84 | 1.04 | 0.06 | 0.970 | Cl 83% |
| 79 | 3.82 to 3.88 | 1.04 | 0.07 | 0.969 | Cl 79% |
| 80 | 3.86 to 3.95 | 1.01 | 0.07 | 0.968 | Cl 82% |
| 81 | 3.91 to 3.98 | 1.07 | 0.06 | 0.967 | Cl 83% |
| 82 | 3.95 to 4.02 | 0.96 | 0.07 | 0.967 | Cl 83% |
| 83 | 4.00 to 4.08 | 0.93 | 0.10 | 0.966 | Cl 83% |
| 84 | 4.07 to 4.15 | 1.03 | 0.06 | 0.965 | Cl 81% |
| 85 | 4.13 to 4.21 | 1.10 | 0.07 | 0.964 | Cl 82% |
| 86 | 4.18 to 4.25 | 1.04 | 0.06 | 0.963 | Cl 82% |
| 87 | 4.21 to 4.29 | 1.03 | 0.09 | 0.962 | Cl 84% |
| 88 | 4.26 to 4.35 | 1.02 | 0.07 | 0.961 | Cl 83% |
| 89 | 4.32 to 4.41 | 1.06 | 0.09 | 0.960 | Cl 81% |
| 90 | 4.40 to 4.48 | 1.30 | 0.06 | 0.959 | Cl 75% |
| 91 | 4.56 to 4.60 | 0.93 | 0.03 | 0.956 | Cl 85% |
| 92 | 4.64 to 4.70 | 1.18 | 0.06 | 0.955 | Cl 75% |
| 93 | 4.75 to 4.84 | 1.07 | 0.02 | 0.952 | Cl 89% |
| 94 | 4.92 to 4.99 | 1.10 | 0.01 | 0.949 | Cl 83% |
| 95 | 6.32 to 6.40 | 0.85 | 0.01 | 0.918 | Cl 74% |
| 96 | 6.66 to 6.72 | 0.46 | 0.01 | 0.910 | Cl 74% |
| 97 | 6.88 to 6.90 | 0.41 | 0.01 | 0.905 | Cl 75% |
| 98 | 6.89 to 6.92 | 0.45 | 0.02 | 0.904 | Cl 76% |
| 99 | 7.17 to 7.18 | 0.51 | 0.01 | 0.897 | Cl 79% |
| 100 | 7.22 to 7.34 | 0.37 | 0.02 | 0.894 | Cl 75% |
| 101 | 7.29 to 7.44 | 0.40 | 0.03 | 0.892 | Cl 69% |
| 102 | 7.69 to 7.72 | 0.35 | 0.02 | 0.882 | Cl 80% |
| 103 | 7.83 to 7.91 | 0.45 | 0.03 | 0.878 | Cl 78% |
| 104 | 8.02 to 8.13 | 0.17 | 0.03 | 0.872 | Cl 76% |
| 105 | 8.18 to 8.24 | 0.26 | 0.02 | 0.868 | Cl 82% |
| 106 | 8.32 to 8.38 | 0.33 | 0.01 | 0.864 | Cl 86% |
| 107 | 8.60 to 8.67 | 0.28 | 0.01 | 0.855 | Cl 80% |
| 108 | 8.63 to 8.74 | 0.29 | 0.02 | 0.854 | Cl 77% |
| 109 | 8.72 to 8.79 | 0.13 | 0.02 | 0.852 | Cl 94% |
| 110 | 8.95 to 8.98 | 0.23 | 0.01 | 0.845 | Cl 81% |
| 111 | 9.06 to 9.14 | 0.34 | 0.01 | 0.841 | Cl 79% |
| 112 | 9.26 to 9.29 | −0.11 | 0.02 | 0.835 | Cl 95% |
| 113 | 9.31 to 9.37 | 0.24 | 0.02 | 0.833 | Cl 81% |
| 114 | 9.48 to 9.51 | 0.05 | 0.04 | 0.828 | Cl 92% |
| 115 | 9.49 to 9.51 | 0.01 | 0.04 | 0.828 | Cl 96% |
| 116 | 9.54 to 9.59 | 0.22 | 0.02 | 0.826 | Cl 69% |
| 117 | 9.60 to 9.68 | 0.27 | 0.02 | 0.824 | Cl 73% |
| 118 | 9.75 to 9.78 | 0.44 | 0.04 | 0.819 | Cl 65% |
| 119 | 9.80 to 9.84 | 0.32 | 0.01 | 0.817 | Cl 66% |
| 120 | 9.95 to 10.03 | 0.11 | 0.02 | 0.812 | Cl 64% |
| 121 | 10.02 to 10.05 | 0.13 | 0.01 | 0.810 | Cl 78% |
| 122 | 10.11 to 10.18 | 0.10 | 0.02 | 0.807 | Cl 72% |
| 123 | 10.14 to 10.25 | 0.08 | 0.05 | 0.805 | Cl 70% |
| 124 | 10.24 to 10.31 | 0.01 | 0.04 | 0.803 | Cl 72% |
| 125 | 10.32 to 10.37 | 0.04 | 0.01 | 0.800 | Cl 74% |
| 126 | 10.55 to 10.63 | 0.24 | 0.00 | 0.792 | Cl 68% |

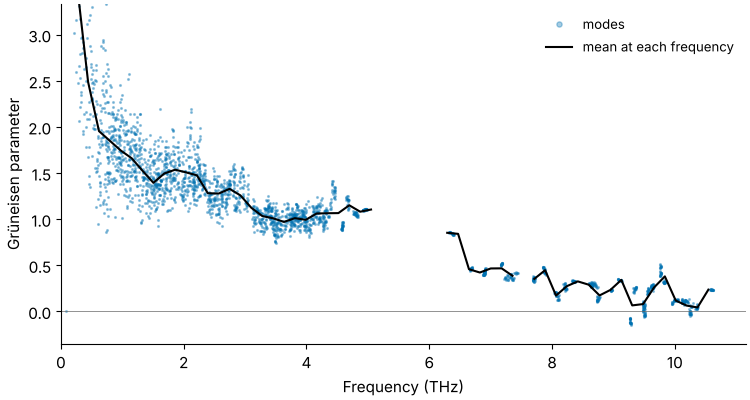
The volume Grüneisen parameters of 2,500 modes of ordering S3 picked at random from the mesh, of which 18 lie outside the plot. A positive one softens as the crystal swells. Modes with a negative one hold 1.6% of the heat capacity at 300 K.

#### Expansion to first order

Warming at a fixed cell builds up a thermal pressure, positive in compression, whose slope with temperature is Σ c·γᵢ/V over the modes, where c is a mode's heat capacity. Letting the cell yield turns that into α = S·Σ c·γ/V. At 300 K, Cv = 2.8488 k per atom and V = 30.238 Å³ per atom, so Cv/V = 1.3007 MPa/K.

| Direction | γ, weighted by heat capacity | Thermal pressure's slope (MPa/K) | α (10⁻⁶/K) |
| --- | --- | --- | --- |
| xx | 1.170 | 1.522 | 27.43 |
| yy | 1.273 | 1.655 | 64.45 |
| zz | 1.063 | 1.383 | 27.88 |
| yz | −0.211 | −0.274 | −37.19 |
| xz | 0.020 | 0.026 | 6.07 |
| xy | 0.164 | 0.213 | 36.03 |

The first three add up to a volume coefficient of 119.8×10⁻⁶/K, and the shears are engineering strains. The tensor's principal values are 11.9, 30.7, 77.2×10⁻⁶/K. Zero-point motion alone swells the static cell by 0.73% in volume. The heat capacity at constant pressure adds T·V·α·C·α, which is 0.1347 k per atom at 300 K.

| T (K) | γ = αBV/Cv | α along a (10⁻⁶/K) | along b | along c | α volume | Volume over the static one (%) | Cp (J/(K mol of atoms)) |
| --- | --- | --- | --- | --- | --- | --- | --- |
| 30 | 1.491 | 10.25 | 37.84 | 10.34 | 56.15 | 0.814 | 7.886 |
| 40 | 1.420 | 13.43 | 44.03 | 15.32 | 70.17 | 0.877 | 10.371 |
| 50 | 1.370 | 16.01 | 48.51 | 18.97 | 80.67 | 0.953 | 12.374 |
| 75 | 1.281 | 20.35 | 55.27 | 24.35 | 96.85 | 1.177 | 15.970 |
| 100 | 1.213 | 22.84 | 58.72 | 27.08 | 105.38 | 1.431 | 18.418 |
| 125 | 1.165 | 24.37 | 60.65 | 28.64 | 110.35 | 1.701 | 20.170 |
| 150 | 1.131 | 25.35 | 61.83 | 29.61 | 113.46 | 1.981 | 21.446 |
| 200 | 1.089 | 26.49 | 63.10 | 30.71 | 116.95 | 2.558 | 23.110 |
| 250 | 1.068 | 27.07 | 63.73 | 31.27 | 118.74 | 3.148 | 24.122 |
| 300 | 1.055 | 27.42 | 64.08 | 31.59 | 119.76 | 3.744 | 24.806 |
| 350 | 1.047 | 27.63 | 64.30 | 31.79 | 120.40 | 4.345 | 25.314 |
| 400 | 1.041 | 27.77 | 64.45 | 31.93 | 120.82 | 4.948 | 25.720 |

Under 30 K the mesh is too coarse for the few modes that count. By 450 K the strain from warming has passed 1.7% in the mean or 3% in one direction, and a theory of first order gives no value.

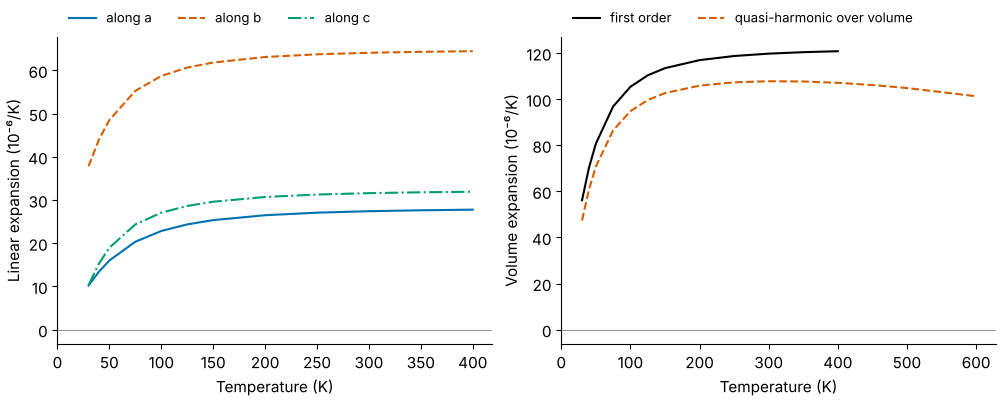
The coefficients of thermal expansion of ordering S3, along the conventional cell's axes to first order (left) and of its volume (right). The first-order curves end before the strain from warming passes 1.7% in the mean or 3% in one direction. The quasi-harmonic curve ends where its least free energy leaves the volumes in the fit, or at 1,000 K.

#### The quasi-harmonic approximation over volume

At each of these volumes the cell's shape and the atoms were relaxed in the static potential, and the phonons were calculated again. Energies are in meV per atom, the static one being measured from the static minimum.

| Change (%) | Volume (Å³/atom) | Static energy | Static pressure (GPa) | Lowest mode (THz) | Mean (THz) | Phonons' free energy at 0 K | 300 K | 600 K | 900 K | In the fit |
| --- | --- | --- | --- | --- | --- | --- | --- | --- | --- | --- |
| −3.5 | 29.180 | 1.49 | 0.477 | 0.06 | 4.105 | 25.46 | −54.74 | −220.15 | −425.43 | yes |
| −2.0 | 29.634 | 0.46 | 0.254 | 0.05 | 4.061 | 25.19 | −55.93 | −222.47 | −428.88 | yes |
| −1.0 | 29.936 | 0.11 | 0.121 | 0.03i | 4.033 | 25.02 | −56.75 | −224.08 | −431.29 | yes |
| 0.0 | 30.238 | 0.00 | 0.000 | 0.07i | 4.007 | 24.86 | −57.45 | −225.43 | −433.28 | yes |
| 1.0 | 30.541 | 0.10 | −0.108 | 0.10i | 3.983 | 24.71 | −58.23 | −226.96 | −435.57 | yes |
| 2.0 | 30.843 | 0.40 | −0.201 | 0.14i | 3.961 | 24.57 | −58.83 | −228.10 | −437.24 | yes |
| 3.5 | 31.297 | 1.14 | −0.320 | 0.17i | 3.932 | 24.39 | −59.78 | −229.98 | −440.06 | yes |
| 5.0 | 31.750 | 2.20 | −0.421 | 0.18i | 3.906 | 24.23 | −60.61 | −231.62 | −442.51 | yes |
| 7.0 | 32.355 | 4.01 | −0.539 | 0.20i | 3.873 | 24.03 | −61.74 | −233.83 | −445.80 | yes |
| 9.5 | 33.111 | 6.85 | −0.655 | 0.23i | 3.839 | 23.82 | −62.93 | −236.11 | −449.14 | no |

Modes that are imaginary or under 0.1 THz are left out of the sums, and take their entropy with them. So the fit uses the longest run of volumes round the static one in which a real lowest mode keeps a third of its frequency, the share that is left out changes by under 0.05%, the cell relaxed, and the results lie on smooth curves.

The static energy is fitted by a third-order Birch–Murnaghan curve, which gives the calculated pressures within 0.02 GPa, and the phonons' free energy by a parabola, which misses it at 300 K by at most 0.064 meV per atom. Their sum F is least at the equilibrium volume. There B = V·∂²F/∂V², α = (∂s/∂V)/B with s the entropy, and Cp = Cv + T·V·B·α².

| T (K) | Volume (Å³/atom) | B (GPa) | α volume (10⁻⁶/K) | The same to first order | Cp (J/(K mol of atoms)) |
| --- | --- | --- | --- | --- | --- |
| 0 | 30.4572 | 11.0 | 0.0 | 0.0 | 0.000 |
| 50 | 30.5127 | 10.9 | 70.8 | 80.7 | 12.406 |
| 75 | 30.5738 | 10.7 | 86.5 | 96.8 | 15.956 |
| 100 | 30.6437 | 10.6 | 94.8 | 105.4 | 18.355 |
| 125 | 30.7183 | 10.4 | 99.6 | 110.3 | 20.058 |
| 150 | 30.7961 | 10.3 | 102.6 | 113.5 | 21.283 |
| 200 | 30.9572 | 10.0 | 105.9 | 117.0 | 22.846 |
| 250 | 31.1231 | 9.7 | 107.3 | 118.7 | 23.754 |
| 300 | 31.2906 | 9.5 | 107.8 | 119.8 | 24.329 |
| 350 | 31.4597 | 9.3 | 107.7 | 120.4 | 24.721 |
| 400 | 31.6295 | 9.1 | 107.1 | 120.8 | 25.005 |
| 450 | 31.7986 | 8.9 | 106.1 | none | 25.217 |
| 500 | 31.9669 | 8.7 | 104.8 | none | 25.381 |
| 600 | 32.2979 | 8.5 | 101.3 | none | 25.608 |

By 700 K the least free energy has left the volumes in the fit, and no value is given.

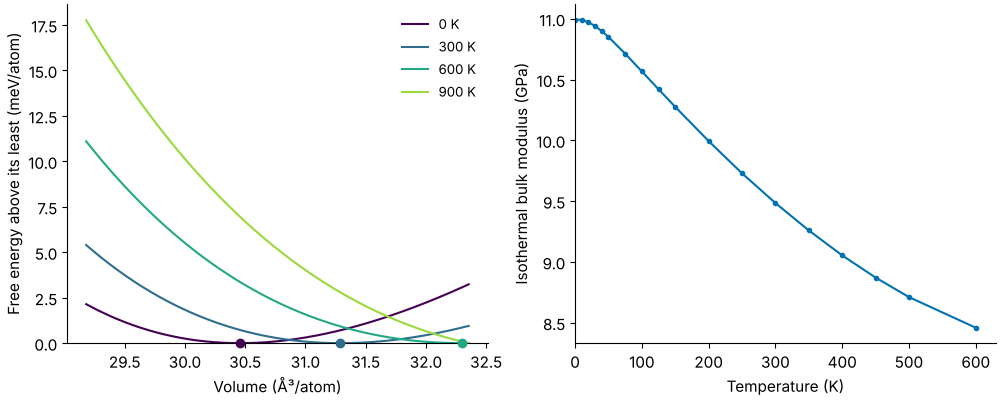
The fitted quasi-harmonic free energy of ordering S3 against volume, each curve measured from its own lowest value, with a dot on each minimum that lies inside the range (left). The bulk modulus is the curvature at the minimum (right).

#### Error bars

The first-order calculation was repeated with a supercell of 84 atoms, a mesh of 6×6×4 and strains of ±1.0%. Its lowest mode is 0.23i THz. At 300 K the two runs give the following.

| Run | α along a (10⁻⁶/K) | along b | along c | α volume | γ = αBV/Cv | Static B (GPa) | Cp (J/(K mol of atoms)) | Entropy (J/(K mol of atoms)) |
| --- | --- | --- | --- | --- | --- | --- | --- | --- |
| Main | 27.42 | 64.08 | 31.59 | 119.76 | 1.05 | 11.46 | 24.81 | 44.72 |
| Repeated | 27.41 | 70.28 | 28.88 | 121.79 | 1.07 | 11.44 | 24.86 | 44.77 |

The fit over volume was repeated without an outer volume.

| Fit | B (GPa) | α volume (10⁻⁶/K) |
| --- | --- | --- |
| All volumes | 9.48 | 107.79 |
| Without the smallest | 9.48 | 107.84 |
| Without the largest | 9.68 | 103.42 |

| Value | Source | Arithmetic | Change |
| --- | --- | --- | --- |
| Volume expansion, first order (10⁻⁶/K) | supercell, mesh and strain | 121.79 − 119.76 | 2.03 |
| Volume expansion, first order (10⁻⁶/K) | the two theories | 107.79 − 119.76 | −11.97 |
| Volume expansion, quasi-harmonic over volume (10⁻⁶/K) | the two theories | 119.76 − 107.79 | 11.97 |
| Volume expansion, quasi-harmonic over volume (10⁻⁶/K) | the fit's range | 103.42 − 107.79 | −4.37 |
| Grüneisen parameter, αBV/Cv | supercell, mesh and strain | 1.07 − 1.05 | 0.02 |
| Grüneisen parameter, αBV/Cv | the two theories | −11.97 × 0.0088, which is BV/Cv in 10⁶ K | −0.11 |
| Cp (J/(K mol of atoms)) | supercell, mesh and strain | 24.86 − 24.81 | 0.05 |
| Cp (J/(K mol of atoms)) | the expansion's bar | 2 × 12.14/119.76 × 1.12, which is Cp − Cv | 0.23 |
| Vibrational entropy (J/(K mol of atoms)) | supercell, mesh and strain | 44.77 − 44.72 | 0.05 |
| Static bulk modulus (GPa) | supercell, mesh and strain | 11.44 − 11.46 | −0.02 |
| Bulk modulus, quasi-harmonic over volume (GPa) | the fit's range | 9.68 − 9.48 | 0.20 |

A value's bar is the root of the sum of the squares of its changes, and at least one in the last place that is printed.

### The polymorph's values

| At 300 K | Value | Error bar | The bar covers |
| --- | --- | --- | --- |
| Volume expansion, first order (10⁻⁶/K) | 119.8 | ±12.1 | supercell, mesh and strain; the two theories |
| Volume expansion, quasi-harmonic over volume (10⁻⁶/K) | 107.8 | ±12.7 | the two theories; the fit's range |
| Grüneisen parameter, αBV/Cv | 1.05 | ±0.11 | supercell, mesh and strain; the two theories |
| Cp (J/(K mol of atoms)) | 24.81 | ±0.24 | supercell, mesh and strain; the expansion's bar |
| Vibrational entropy (J/(K mol of atoms)) | 44.72 | ±0.05 | supercell, mesh and strain |
| Static bulk modulus (GPa) | 11.5 | ±0.1 | supercell, mesh and strain |
| Bulk modulus, quasi-harmonic over volume (GPa) | 9.5 | ±0.2 | the fit's range |
| Cp (J/(g K)) | 0.339 | ±0.003 | supercell, mesh and strain; the expansion's bar |
| Debye temperature of the hot limit, from the mean square frequency (K) | 312 | not calculated | nothing |

The linear expansion of ordering S3 at 300 K, to first order and in 10⁻⁶/K, is:

| Run | Along a | Along b | Along c | Least principal value | Middle | Greatest |
| --- | --- | --- | --- | --- | --- | --- |
| Main | 27.4 | 64.1 | 31.6 | 11.9 | 30.7 | 77.2 |
| Repeated with other settings | 27.4 | 70.3 | 28.9 | 8.8 | 27.7 | 85.3 |

As a test, six supercells were drawn from the harmonic phonons' own distribution of displacements, with zero-point motion. This is the rms force that the harmonic constants miss in them, as a share of the whole, at the first of 100, 300 and 600 K where it passes 40%. A large share need not shift an element's mean frequency much.

| T (K) | All atoms of ordering S3 | Cl | K | Zn | Cs | Au | Tl |
| --- | --- | --- | --- | --- | --- | --- | --- |
| 300 | 38% | 39% | 48% | 38% | 45% | 28% | 48% |
| 600 | 53% | 53% | 76% | 45% | 67% | 48% | 70% |

Ordering F3-2's thermal expansion couldn't be calculated. To first order, warming to 300 K would strain it by 1.3% in the mean and 4.6% along one direction, and that theory is used only up to 1.7% and 3%. On the 8×8×6 mesh that gives the expansion, which can miss softer modes between its points, its lowest interpolated branch reaches 0.08i THz, and so soft a branch can make the strains from warming far too large. No bar covers anharmonicity beyond the quasi-harmonic level or the functional's error. With the force constants interpolated between the supercell's own wave vectors, ordering S3 has imaginary modes down to 0.09i THz, which are left out of any sum that meets them. At q = (0, 1/5, 0) in the conventional cell's reciprocal axes, interpolation gives 0.09i THz, and a supercell that holds that wave vector gives 0.18 THz. So that mode is an artefact of the interpolation. In ordering S3 53% of the rms force at 600 K isn't harmonic, so its values at that temperature and above are rough. For Tl in ordering S3 48% of the rms force isn't harmonic at 300 K, so that element's motion is rough from there. No separate long-range electric term is added to the phonons, so the splitting of longitudinal from transverse optical modes is missing at Γ and rough near it. Values above room temperature assume that the phase survives.

## Powder patterns and thermal motion of polymorph F3

DFT here is VASP in r²SCAN+rVV10.

The phonons here are calculated in the learned interatomic potential that was used for the structure search.

A powder pattern is how a laboratory would recognise the phase. The lines' places follow from the cell by Bragg's law, λ = 2d sin θ, and their strengths from the structure factor F = Σ f·exp(−2π² g·U·g)·exp(2πi g·r), summed over the atoms. Here g is the reciprocal vector of length 1/d, r an atom's place, U its tensor of mean square displacements, and f its scattering strength. For X-rays f starts at the atomic number and falls with sin θ/λ, and for neutrons it's a fixed length, which doesn't grow with the atomic number. Both come from standard tables for neutral, natural atoms. The wavelength is set to λ = 1.5406 Å (copper Kα₁) throughout.

Polymorph F3 is an ensemble of orderings. Patterns were simulated for ordering S3 (P1, 42 atoms) and ordering F3-2 (P1, 42 atoms), which stand for 94% and 6% of its weight at 300 K, each for itself and for any uncalculated orderings that are assigned to it. The drawn pattern is their sum with those weights. Each is a periodic ordering, so disorder within a crystal isn't included.

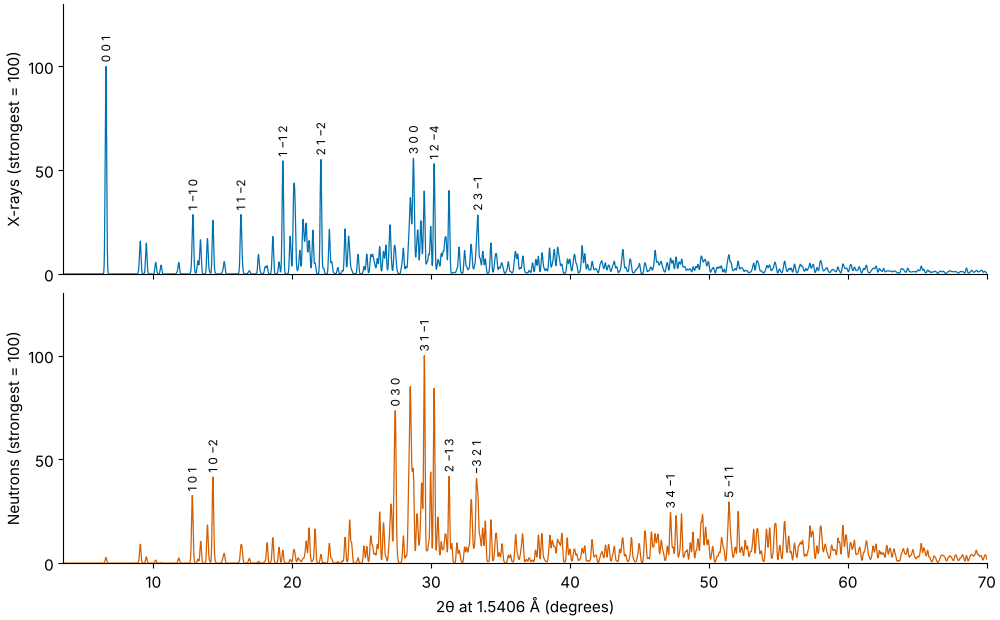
The calculated powder pattern of ordering S3 and ordering F3-2, added by their weights as separate crystallites, for X-rays (top) and neutrons (bottom). Lines are given a full width of 0.12°, and some strong peaks are labelled, in the conventional cell of ordering S3, by the reflection that adds the most at their top. Every ordering is drawn in its static cell, since not all have an expansion.

### Ordering S3

DFT's static cell, in P1, has a = 9.593, b = 9.817 and c = 13.902 Å, with α = 96.5°, β = 103.8° and γ = 90.8°. The thermal strain comes from the learned potential's phonons in twelve strained cells. To first order it is the elastic compliance times Σ E·γ/V, where E is a mode's energy with its zero-point part, γ its Grüneisen tensor and V the volume. At 300 K that gives 0.87%, 1.97% and 1.00% along a, b and c. The cell then has a = 9.677, b = 10.011 and c = 14.042 Å, with α = 97.3°, β = 103.7° and γ = 90.2°, which is 3.8% larger in volume. The fractional coordinates are left as DFT's.

#### Thermal motion

An atom of mass m has U = Σ E·e·e*/(m·ω²), averaged over the mesh's wave vectors and summed over the branches, where E is a mode's energy with its zero-point part and e the atom's part of its eigenvector. These come from the learned potential's harmonic phonons, on a mesh of 8×8×6. A finite mesh misses a little of the longest waves' motion. At 300 K the distinct sites have the following, in Å², with B = 8π²U for the mean.

| Element and Wyckoff letter | x | y | z | Least U | Middle | Greatest | Mean U | B |
| --- | --- | --- | --- | --- | --- | --- | --- | --- |
| Cl a | 0.1834 | 0.2990 | 0.6565 | 0.0406 | 0.0525 | 0.2377 | 0.1103 | 8.71 |
| Cl a | 0.7568 | 0.3087 | 0.4620 | 0.0295 | 0.0434 | 0.0635 | 0.0455 | 3.59 |
| Cl a | 0.8411 | 0.3357 | 0.7378 | 0.0296 | 0.0417 | 0.0569 | 0.0428 | 3.38 |
| Cl a | 0.0386 | 0.7768 | 0.7629 | 0.0343 | 0.0394 | 0.0776 | 0.0504 | 3.98 |
| Cl a | 0.2337 | 0.4178 | 0.9913 | 0.0381 | 0.0570 | 0.2485 | 0.1146 | 9.04 |
| Cl a | 0.4816 | 0.2313 | 0.1817 | 0.0295 | 0.0488 | 0.0700 | 0.0494 | 3.90 |
| Cl a | 0.5937 | 0.3107 | 0.9446 | 0.0353 | 0.0434 | 0.0693 | 0.0493 | 3.89 |
| Cl a | 0.2843 | 0.0587 | 0.9323 | 0.0327 | 0.0390 | 0.0394 | 0.0370 | 2.92 |
| Cl a | 0.8190 | 0.6667 | 0.9228 | 0.0326 | 0.0437 | 0.0819 | 0.0527 | 4.16 |
| Cl a | 0.4318 | 0.7338 | 0.8536 | 0.0335 | 0.0423 | 0.0499 | 0.0419 | 3.31 |
| Cl a | 0.5542 | 0.7101 | 0.1412 | 0.0428 | 0.0604 | 0.0712 | 0.0581 | 4.59 |
| Cl a | 0.6749 | 0.9948 | 0.0415 | 0.0306 | 0.0405 | 0.0481 | 0.0397 | 3.14 |
| Cl a | 0.9080 | 0.7003 | 0.3860 | 0.0264 | 0.0547 | 0.0626 | 0.0479 | 3.78 |
| Cl a | 0.2700 | 0.6515 | 0.5379 | 0.0288 | 0.0524 | 0.0789 | 0.0534 | 4.22 |
| Cl a | 0.2078 | 0.6526 | 0.2596 | 0.0360 | 0.0434 | 0.0568 | 0.0454 | 3.59 |
| Cl a | 0.8914 | 0.3384 | 0.1955 | 0.0464 | 0.0689 | 0.0820 | 0.0658 | 5.19 |
| Cl a | 0.4950 | 0.9371 | 0.3370 | 0.0327 | 0.0413 | 0.0772 | 0.0504 | 3.98 |
| Cl a | 0.0568 | 0.9855 | 0.1556 | 0.0308 | 0.0507 | 0.0606 | 0.0474 | 3.74 |
| Cl a | 0.1727 | 0.9775 | 0.4344 | 0.0243 | 0.0322 | 0.0396 | 0.0320 | 2.53 |
| Cl a | 0.3314 | 0.3066 | 0.4112 | 0.0265 | 0.0455 | 0.0589 | 0.0436 | 3.44 |
| Cl a | 0.5287 | 0.1233 | 0.5874 | 0.0274 | 0.0339 | 0.0649 | 0.0421 | 3.32 |
| Cl a | 0.7018 | 0.9675 | 0.7927 | 0.0269 | 0.0389 | 0.0702 | 0.0454 | 3.58 |
| Cl a | 0.8877 | 0.0024 | 0.5858 | 0.0282 | 0.0307 | 0.0741 | 0.0443 | 3.50 |
| Cl a | 0.6861 | 0.6791 | 0.5943 | 0.0299 | 0.0584 | 0.0614 | 0.0499 | 3.94 |
| K a | 0.9827 | 0.5330 | 0.5905 | 0.0380 | 0.0427 | 0.0897 | 0.0568 | 4.48 |
| Zn a | 0.4918 | 0.1506 | 0.0212 | 0.0311 | 0.0357 | 0.0509 | 0.0392 | 3.10 |
| Zn a | 0.1481 | 0.7345 | 0.4005 | 0.0289 | 0.0366 | 0.0412 | 0.0356 | 2.81 |
| Zn a | 0.8258 | 0.8502 | 0.6879 | 0.0299 | 0.0366 | 0.0444 | 0.0370 | 2.92 |
| Zn a | 0.3867 | 0.0790 | 0.4249 | 0.0270 | 0.0338 | 0.0353 | 0.0320 | 2.53 |
| Zn a | 0.6536 | 0.8237 | 0.9072 | 0.0334 | 0.0344 | 0.0415 | 0.0364 | 2.88 |
| Zn a | 0.7647 | 0.1988 | 0.5960 | 0.0320 | 0.0335 | 0.0366 | 0.0340 | 2.69 |
| Cs a | 0.2878 | 0.9651 | 0.6908 | 0.0274 | 0.0431 | 0.0589 | 0.0431 | 3.40 |
| Cs a | 0.2029 | 0.7549 | 0.0117 | 0.0334 | 0.0359 | 0.0551 | 0.0415 | 3.27 |
| Cs a | 0.9517 | 0.1948 | 0.9637 | 0.0368 | 0.0425 | 0.0789 | 0.0528 | 4.17 |
| Cs a | 0.8180 | 0.0363 | 0.3064 | 0.0310 | 0.0441 | 0.0576 | 0.0443 | 3.49 |
| Cs a | 0.5493 | 0.5668 | 0.3517 | 0.0310 | 0.0375 | 0.0943 | 0.0543 | 4.29 |
| Cs a | 0.5106 | 0.4661 | 0.7065 | 0.0317 | 0.0415 | 0.0841 | 0.0524 | 4.14 |
| Au a | 0.2068 | 0.3625 | 0.8233 | 0.0343 | 0.0361 | 0.2322 | 0.1009 | 7.96 |
| Au a | 0.2655 | 0.1150 | 0.1789 | 0.0274 | 0.0400 | 0.0582 | 0.0419 | 3.30 |
| Au a | 0.5693 | 0.5114 | 0.0426 | 0.0324 | 0.0369 | 0.0645 | 0.0446 | 3.52 |
| Au a | 0.1151 | 0.3182 | 0.2960 | 0.0355 | 0.0474 | 0.0484 | 0.0438 | 3.46 |
| Tl a | 0.8828 | 0.6403 | 0.1535 | 0.0411 | 0.0576 | 0.0996 | 0.0661 | 5.22 |

| T (K) | Mean U of Cl | Mean U of K | Mean U of Zn | Mean U of Cs | Mean U of Au | Mean U of Tl |
| --- | --- | --- | --- | --- | --- | --- |
| 0 | 0.0050 | 0.0058 | 0.0032 | 0.0031 | 0.0026 | 0.0030 |
| 100 | 0.0184 | 0.0198 | 0.0124 | 0.0163 | 0.0194 | 0.0222 |
| 200 | 0.0353 | 0.0381 | 0.0240 | 0.0321 | 0.0386 | 0.0441 |
| 300 | 0.0525 | 0.0568 | 0.0357 | 0.0481 | 0.0578 | 0.0661 |
| 400 | 0.0697 | 0.0755 | 0.0475 | 0.0640 | 0.0770 | 0.0881 |
| 600 | 0.1044 | 0.1130 | 0.0711 | 0.0960 | 0.1154 | 0.1322 |
| 900 | 0.1564 | 0.1694 | 0.1066 | 0.1439 | 0.1731 | 0.1982 |

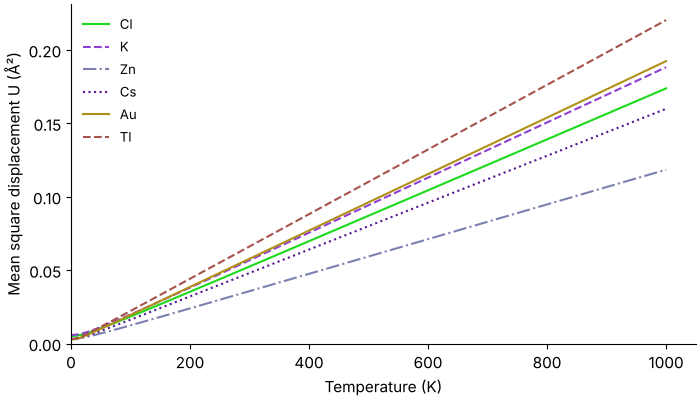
The harmonic mean square displacement along one direction in ordering S3, averaged over directions and over each element's atoms. What remains at 0 K is zero-point motion.

#### The strongest X-ray line, worked through

For 0 0 1, d = 13.5245 Å, so 2θ = 6.53° and sin θ/λ = 0.0370 per Å. Each element's sum is over its atoms in the calculated cell of 42, and holds their phases and thermal factors.

| Element | f (electrons) | Sum, real part | Imaginary part |
| --- | --- | --- | --- |
| Cl | 16.73 | −0.621 | −0.287 |
| K | 18.53 | −0.835 | −0.534 |
| Zn | 29.66 | −1.075 | −0.866 |
| Cs | 54.15 | 0.394 | −0.304 |
| Au | 78.39 | 1.540 | 1.241 |
| Tl | 80.31 | 0.567 | 0.817 |

Adding f times each sum gives |F| = 167.7 electrons. The line's strength is |F|² times the number of equivalent reflections, 2, times the Lorentz and polarisation factor (1 + cos²2θ)/(sin²θ·cos θ) = 613.5. Neutrons have the same form without the factor 1 + cos²2θ.

#### Lines

From 2θ = 3.1° to 70°, 683 distinct reflections reach 1% of the strongest for X-rays or for neutrons. These are the 150 strongest. Reflections that overlap are listed apart.

| h k l | d (Å) | 2θ (°) | Equivalents | X-ray F (electrons) | X-ray strength (strongest = 100) | Neutron F (fm) | Neutron strength (strongest = 100) |
| --- | --- | --- | --- | --- | --- | --- | --- |
| 0 0 1 | 13.5245 | 6.53 | 2 | 167.7 | 100.0 | 6.5 | 2.7 |
| 0 1 0 | 9.9249 | 8.90 | 2 | 89.4 | 15.3 | 16.3 | 9.2 |
| 1 0 0 | 9.3959 | 9.41 | 2 | 87.4 | 13.0 | 9.8 | 3.0 |
| 1 0 1 | 6.9740 | 12.68 | 2 | 74.3 | 5.1 | 41.8 | 29.9 |
| 1 −1 0 | 6.9441 | 12.74 | 2 | 165.5 | 25.3 | 12.7 | 2.8 |
| 1 1 −1 | 6.7466 | 13.11 | 2 | 114.0 | 11.3 | 9.5 | 1.4 |
| 1 1 0 | 6.7085 | 13.19 | 2 | 87.2 | 6.6 | 24.7 | 9.7 |
| −1 1 1 | 6.4032 | 13.82 | 2 | 147.1 | 17.0 | 35.8 | 18.6 |
| 1 0 −2 | 6.2423 | 14.18 | 2 | 186.0 | 25.8 | 55.3 | 42.0 |
| 1 1 −2 | 5.5338 | 16.00 | 2 | 216.3 | 27.2 | 25.6 | 7.1 |
| 1 1 1 | 5.4714 | 16.19 | 2 | 93.1 | 4.9 | 23.8 | 6.0 |
| −1 1 2 | 5.0653 | 17.49 | 2 | 138.6 | 9.3 | 9.7 | 0.9 |
| 0 2 0 | 4.9625 | 17.86 | 2 | 92.5 | 4.0 | 34.1 | 10.2 |
| 0 2 −1 | 4.8695 | 18.20 | 2 | 201.9 | 18.2 | 34.5 | 10.0 |
| 2 0 0 | 4.6979 | 18.87 | 2 | 115.8 | 5.6 | 31.0 | 7.5 |
| 1 −1 2 | 4.6505 | 19.07 | 2 | 363.0 | 53.5 | 28.4 | 6.2 |
| 0 0 3 | 4.5082 | 19.68 | 2 | 184.2 | 12.9 | 13.2 | 1.2 |
| 0 2 1 | 4.4732 | 19.83 | 2 | 305.1 | 34.8 | 28.2 | 5.7 |
| 1 −2 0 | 4.4520 | 19.93 | 2 | 290.5 | 31.3 | 24.1 | 4.1 |
| 1 2 −1 | 4.4187 | 20.08 | 2 | 175.3 | 11.2 | 12.9 | 1.1 |
| 2 1 −1 | 4.3467 | 20.42 | 2 | 141.1 | 7.0 | 7.0 | 0.3 |
| 1 2 0 | 4.3268 | 20.51 | 2 | 156.9 | 8.6 | 19.4 | 2.5 |
| 0 1 −3 | 4.3232 | 20.53 | 2 | 138.5 | 6.7 | 12.0 | 1.0 |
| 2 −1 0 | 4.3041 | 20.62 | 2 | 230.0 | 18.3 | 13.4 | 1.2 |
| 1 1 −3 | 4.2925 | 20.68 | 2 | 241.5 | 20.0 | 38.3 | 9.6 |
| 0 2 −2 | 4.2767 | 20.75 | 2 | 108.1 | 4.0 | 45.6 | 13.5 |
| 1 1 2 | 4.2439 | 20.92 | 2 | 133.9 | 6.0 | 11.3 | 0.8 |
| −1 2 1 | 4.2237 | 21.02 | 2 | 170.2 | 9.6 | 22.1 | 3.1 |
| 2 1 0 | 4.1906 | 21.18 | 2 | 256.6 | 21.5 | 13.9 | 1.2 |
| 2 0 1 | 4.1413 | 21.44 | 2 | 125.5 | 5.0 | 51.5 | 16.2 |
| 2 1 −2 | 4.0878 | 21.72 | 2 | 417.0 | 53.9 | 26.7 | 4.3 |
| −1 1 3 | 3.9376 | 22.56 | 2 | 268.6 | 20.7 | 39.5 | 8.7 |
| 0 2 2 | 3.7722 | 23.57 | 2 | 288.2 | 21.7 | 48.7 | 12.1 |
| 1 0 3 | 3.7312 | 23.83 | 2 | 212.5 | 11.5 | 13.9 | 1.0 |
| 2 1 1 | 3.7296 | 23.84 | 2 | 77.2 | 1.5 | 55.6 | 15.4 |
| 1 −2 2 | 3.7255 | 23.87 | 2 | 73.2 | 1.4 | 43.8 | 9.5 |
| 1 −1 3 | 3.6421 | 24.42 | 2 | 195.7 | 9.3 | 23.1 | 2.5 |
| 2 1 −3 | 3.5875 | 24.80 | 2 | 119.9 | 3.4 | 41.8 | 8.1 |
| 0 2 −3 | 3.5781 | 24.86 | 2 | 204.6 | 9.8 | 41.7 | 8.0 |
| 1 2 −3 | 3.5440 | 25.11 | 2 | 193.0 | 8.5 | 53.1 | 12.7 |
| 2 0 2 | 3.4870 | 25.52 | 2 | 190.4 | 8.0 | 41.6 | 7.5 |
| −2 1 3 | 3.4013 | 26.18 | 2 | 249.2 | 13.0 | 77.3 | 24.8 |
| 2 −1 2 | 3.3901 | 26.27 | 2 | 174.2 | 6.3 | 44.4 | 8.2 |
| 0 0 4 | 3.3811 | 26.34 | 2 | 66.6 | 0.9 | 39.9 | 6.5 |
| 1 1 3 | 3.3601 | 26.51 | 2 | 254.3 | 13.2 | 14.9 | 0.9 |
| 2 2 0 | 3.3543 | 26.55 | 2 | 247.3 | 12.4 | 29.4 | 3.5 |
| 0 1 −4 | 3.3366 | 26.70 | 2 | 239.6 | 11.5 | 57.9 | 13.5 |
| 1 2 2 | 3.3219 | 26.82 | 2 | 120.0 | 2.9 | 74.5 | 22.0 |
| 0 3 −1 | 3.3153 | 26.87 | 2 | 142.3 | 4.0 | 44.5 | 7.8 |
| 0 3 0 | 3.3083 | 26.93 | 2 | 164.7 | 5.4 | 119.9 | 56.7 |
| 2 −2 1 | 3.2960 | 27.03 | 2 | 243.5 | 11.6 | 102.2 | 40.9 |
| −2 2 2 | 3.2016 | 27.84 | 2 | 255.9 | 12.0 | 59.8 | 13.2 |
| 1 −2 3 | 3.1742 | 28.09 | 2 | 297.6 | 16.0 | 91.7 | 30.6 |
| −1 2 3 | 3.1613 | 28.21 | 2 | 270.5 | 13.1 | 86.8 | 27.2 |
| 1 −3 0 | 3.1548 | 28.26 | 2 | 399.7 | 28.4 | 68.6 | 16.9 |
| 1 3 −1 | 3.1502 | 28.31 | 2 | 221.3 | 8.7 | 68.1 | 16.6 |
| −1 1 4 | 3.1474 | 28.33 | 2 | 394.7 | 27.6 | 137.6 | 67.7 |
| 0 2 3 | 3.1386 | 28.41 | 2 | 141.8 | 3.5 | 72.5 | 18.7 |
| 0 3 −2 | 3.1383 | 28.42 | 2 | 272.0 | 13.0 | 41.5 | 6.1 |
| 3 0 0 | 3.1320 | 28.48 | 2 | 403.0 | 28.5 | 83.0 | 24.4 |
| 2 0 −4 | 3.1211 | 28.58 | 2 | 222.2 | 8.6 | 4.5 | 0.1 |
| 0 3 1 | 3.1207 | 28.58 | 2 | 204.9 | 7.3 | 54.0 | 10.2 |
| 2 2 −3 | 3.1041 | 28.74 | 2 | 175.8 | 5.3 | 97.9 | 33.4 |
| 1 −3 1 | 3.1031 | 28.75 | 2 | 355.9 | 21.8 | 49.4 | 8.5 |
| 2 2 1 | 3.0747 | 29.02 | 2 | 247.4 | 10.3 | 25.8 | 2.3 |
| 3 1 −1 | 3.0637 | 29.12 | 2 | 428.2 | 30.6 | 171.6 | 100.0 |
| 1 3 −2 | 3.0493 | 29.26 | 2 | 308.5 | 15.7 | 87.0 | 25.5 |
| 3 1 −2 | 3.0194 | 29.56 | 2 | 212.4 | 7.3 | 75.7 | 18.9 |
| 3 −1 0 | 3.0168 | 29.59 | 2 | 235.0 | 8.9 | 52.6 | 9.1 |
| 1 2 −4 | 3.0121 | 29.63 | 2 | 553.9 | 49.4 | 149.6 | 73.5 |
| 0 2 −4 | 2.9817 | 29.94 | 2 | 178.9 | 5.0 | 75.9 | 18.6 |
| −3 1 2 | 2.9742 | 30.02 | 2 | 117.5 | 2.2 | 50.8 | 8.3 |
| 1 −1 4 | 2.9428 | 30.35 | 2 | 241.6 | 8.9 | 55.5 | 9.7 |
| 2 0 3 | 2.9222 | 30.57 | 2 | 201.2 | 6.1 | 32.0 | 3.2 |
| 3 0 1 | 2.9024 | 30.78 | 2 | 307.6 | 14.0 | 59.2 | 10.7 |
| −2 1 4 | 2.8973 | 30.84 | 2 | 302.3 | 13.5 | 58.3 | 10.4 |
| 2 −1 3 | 2.8876 | 30.94 | 2 | 454.1 | 30.3 | 109.5 | 36.3 |
| 1 3 1 | 2.8867 | 30.95 | 2 | 29.0 | 0.1 | 56.6 | 9.7 |
| −2 2 3 | 2.8717 | 31.12 | 2 | 255.8 | 9.5 | 38.2 | 4.4 |
| 3 −1 1 | 2.8319 | 31.57 | 2 | 108.2 | 1.6 | 49.0 | 7.0 |
| 1 3 −3 | 2.8254 | 31.64 | 2 | 207.0 | 6.0 | 40.4 | 4.7 |
| 1 2 3 | 2.8214 | 31.69 | 2 | 247.3 | 8.5 | 34.9 | 3.5 |
| 1 0 −5 | 2.7824 | 32.14 | 2 | 207.9 | 5.8 | 34.6 | 3.4 |
| 1 1 −5 | 2.7702 | 32.29 | 2 | 115.8 | 1.8 | 48.9 | 6.7 |
| −3 1 3 | 2.7625 | 32.38 | 2 | 142.8 | 2.7 | 48.5 | 6.5 |
| 2 −3 0 | 2.7500 | 32.53 | 2 | 223.0 | 6.5 | 76.6 | 16.2 |
| 1 1 4 | 2.7466 | 32.58 | 2 | 265.6 | 9.3 | 84.0 | 19.4 |
| 2 3 −1 | 2.7399 | 32.66 | 2 | 423.6 | 23.4 | 62.9 | 10.8 |
| −2 3 1 | 2.7115 | 33.01 | 2 | 155.3 | 3.1 | 57.6 | 8.9 |
| −3 2 1 | 2.7099 | 33.03 | 2 | 299.5 | 11.4 | 115.6 | 35.9 |
| 0 0 5 | 2.7049 | 33.09 | 2 | 130.7 | 2.2 | 70.6 | 13.3 |
| 1 −2 4 | 2.6979 | 33.18 | 2 | 224.1 | 6.3 | 65.5 | 11.4 |
| −1 2 4 | 2.6874 | 33.31 | 2 | 184.6 | 4.3 | 57.5 | 8.7 |
| 3 2 −2 | 2.6874 | 33.31 | 2 | 197.5 | 4.9 | 57.1 | 8.6 |
| 2 −3 1 | 2.6786 | 33.43 | 2 | 142.3 | 2.5 | 70.4 | 13.0 |
| 2 3 0 | 2.6620 | 33.64 | 2 | 264.4 | 8.6 | 61.9 | 9.9 |
| 2 0 −5 | 2.6323 | 34.03 | 2 | 121.5 | 1.8 | 51.2 | 6.6 |
| 3 0 2 | 2.6134 | 34.28 | 2 | 233.2 | 6.4 | 61.2 | 9.4 |
| 3 −1 2 | 2.5782 | 34.77 | 2 | 37.6 | 0.2 | 54.4 | 7.2 |
| 0 2 −5 | 2.5175 | 35.63 | 2 | 291.1 | 9.2 | 36.8 | 3.2 |
| −3 1 4 | 2.5003 | 35.89 | 2 | 242.3 | 6.2 | 64.6 | 9.6 |
| 2 0 4 | 2.4776 | 36.23 | 2 | 239.9 | 6.0 | 74.2 | 12.4 |
| 1 4 −1 | 2.4210 | 37.11 | 2 | 181.6 | 3.3 | 56.0 | 6.8 |
| 2 2 3 | 2.4085 | 37.30 | 2 | 176.9 | 3.1 | 68.1 | 10.0 |
| 1 4 −2 | 2.3874 | 37.65 | 2 | 177.2 | 3.0 | 72.8 | 11.2 |
| −2 3 3 | 2.3810 | 37.75 | 2 | 247.8 | 5.8 | 45.6 | 4.4 |
| −4 1 1 | 2.3519 | 38.24 | 2 | 311.8 | 9.0 | 35.4 | 2.6 |
| −4 1 2 | 2.3308 | 38.60 | 2 | 257.3 | 6.0 | 21.4 | 0.9 |
| 1 −4 2 | 2.3275 | 38.65 | 2 | 172.7 | 2.7 | 72.5 | 10.6 |
| 1 0 −6 | 2.3215 | 38.76 | 2 | 316.1 | 9.0 | 46.0 | 4.2 |
| 3 3 −2 | 2.3091 | 38.97 | 2 | 150.7 | 2.0 | 57.5 | 6.5 |
| −2 4 1 | 2.1950 | 41.09 | 2 | 247.9 | 4.8 | 75.1 | 10.2 |
| 1 2 5 | 2.0923 | 43.20 | 2 | 130.8 | 1.2 | 63.8 | 6.7 |
| 3 0 −6 | 2.0808 | 43.46 | 2 | 291.7 | 5.9 | 54.2 | 4.8 |
| 4 −1 2 | 2.0562 | 44.00 | 2 | 92.6 | 0.6 | 80.3 | 10.3 |
| 4 0 −5 | 2.0303 | 44.59 | 2 | 153.4 | 1.5 | 72.1 | 8.1 |
| −1 3 5 | 2.0098 | 45.07 | 2 | 245.4 | 3.9 | 77.0 | 9.1 |
| 2 −4 3 | 1.9992 | 45.33 | 2 | 213.5 | 2.9 | 86.5 | 11.3 |
| 4 1 2 | 1.9990 | 45.33 | 2 | 169.3 | 1.8 | 66.6 | 6.7 |
| 3 −3 3 | 1.9913 | 45.52 | 2 | 327.3 | 6.7 | 29.8 | 1.3 |
| 3 4 −1 | 1.9626 | 46.22 | 2 | 159.2 | 1.5 | 96.8 | 13.7 |
| 4 3 −1 | 1.9388 | 46.82 | 2 | 236.6 | 3.3 | 64.8 | 6.0 |
| 2 4 2 | 1.9382 | 46.84 | 2 | 215.5 | 2.7 | 68.0 | 6.6 |
| 0 0 7 | 1.9321 | 46.99 | 2 | 246.5 | 3.5 | 64.4 | 5.9 |
| 5 0 −1 | 1.9251 | 47.17 | 2 | 165.6 | 1.6 | 76.7 | 8.3 |
| −1 4 4 | 1.9090 | 47.60 | 2 | 238.4 | 3.2 | 123.9 | 21.4 |
| 3 1 −7 | 1.8587 | 48.97 | 2 | 172.9 | 1.6 | 96.3 | 12.3 |
| 5 −1 0 | 1.8581 | 48.98 | 2 | 181.5 | 1.7 | 70.6 | 6.6 |
| −2 4 4 | 1.8558 | 49.05 | 2 | 166.8 | 1.5 | 67.5 | 6.0 |
| −3 4 3 | 1.8436 | 49.39 | 2 | 142.3 | 1.1 | 66.9 | 5.9 |
| 2 5 −3 | 1.8141 | 50.25 | 2 | 206.3 | 2.1 | 88.5 | 10.0 |
| −5 2 2 | 1.8007 | 50.65 | 2 | 8.0 | 0.0 | 68.4 | 5.9 |
| 5 −1 1 | 1.7904 | 50.97 | 2 | 297.1 | 4.3 | 100.8 | 12.6 |
| 4 3 −5 | 1.7857 | 51.11 | 2 | 297.0 | 4.2 | 123.4 | 18.9 |
| 1 −5 4 | 1.7543 | 52.09 | 2 | 116.1 | 0.6 | 79.0 | 7.5 |
| 5 0 −5 | 1.7522 | 52.16 | 2 | 171.8 | 1.4 | 87.1 | 9.1 |
| 2 1 −8 | 1.7382 | 52.61 | 2 | 256.2 | 3.0 | 73.5 | 6.4 |
| 4 2 3 | 1.7307 | 52.86 | 2 | 262.7 | 3.1 | 101.9 | 12.2 |
| 2 −3 6 | 1.7172 | 53.31 | 2 | 144.9 | 0.9 | 74.8 | 6.5 |
| 1 −4 6 | 1.7065 | 53.67 | 2 | 203.4 | 1.8 | 78.8 | 7.1 |
| 0 1 −8 | 1.7039 | 53.75 | 2 | 218.9 | 2.1 | 91.5 | 9.5 |
| 1 −3 7 | 1.6813 | 54.54 | 2 | 333.4 | 4.6 | 114.1 | 14.5 |
| −4 3 5 | 1.6800 | 54.58 | 2 | 177.1 | 1.3 | 92.9 | 9.6 |
| 4 4 0 | 1.6771 | 54.68 | 2 | 117.1 | 0.6 | 74.2 | 6.1 |
| −5 3 2 | 1.6682 | 55.00 | 2 | 173.9 | 1.2 | 74.2 | 6.0 |
| 4 −4 2 | 1.6480 | 55.73 | 2 | 103.0 | 0.4 | 73.9 | 5.9 |
| 1 6 −1 | 1.6413 | 55.98 | 2 | 296.5 | 3.4 | 90.3 | 8.7 |
| 4 0 5 | 1.5947 | 57.77 | 2 | 178.0 | 1.2 | 81.4 | 6.7 |
| 1 −6 3 | 1.5856 | 58.13 | 2 | 162.0 | 0.9 | 77.4 | 6.0 |
| 2 5 3 | 1.5664 | 58.91 | 2 | 180.0 | 1.1 | 94.1 | 8.7 |

### Ordering F3-2

DFT's static cell, in P1, has a = 9.551, b = 9.890 and c = 13.865 Å, with α = 83.6°, β = 76.8° and γ = 89.5°. No thermal expansion could be calculated for it, so that cell is used, and a warm sample's lines would shift.

#### Thermal motion

An atom of mass m has U = Σ E·e·e*/(m·ω²), averaged over the mesh's wave vectors and summed over the branches, where E is a mode's energy with its zero-point part and e the atom's part of its eigenvector. These come from the learned potential's harmonic phonons, on a mesh of 8×8×6. A finite mesh misses a little of the longest waves' motion. At 300 K the distinct sites have the following, in Å², with B = 8π²U for the mean.

| Element and Wyckoff letter | x | y | z | Least U | Middle | Greatest | Mean U | B |
| --- | --- | --- | --- | --- | --- | --- | --- | --- |
| Cl a | 0.8218 | 0.7137 | 0.6492 | 0.0463 | 0.0553 | 0.2240 | 0.1086 | 8.57 |
| Cl a | 0.2556 | 0.6929 | 0.4656 | 0.0313 | 0.0489 | 0.0676 | 0.0493 | 3.89 |
| Cl a | 0.1657 | 0.6670 | 0.7396 | 0.0320 | 0.0444 | 0.0594 | 0.0452 | 3.57 |
| Cl a | 0.9559 | 0.2324 | 0.7644 | 0.0361 | 0.0432 | 0.0892 | 0.0562 | 4.43 |
| Cl a | 0.7804 | 0.5785 | 0.9812 | 0.0406 | 0.0651 | 0.2415 | 0.1157 | 9.14 |
| Cl a | 0.5335 | 0.7626 | 0.1770 | 0.0338 | 0.0618 | 0.0763 | 0.0573 | 4.52 |
| Cl a | 0.4234 | 0.7035 | 0.9294 | 0.0368 | 0.0450 | 0.0691 | 0.0503 | 3.97 |
| Cl a | 0.7267 | 0.9406 | 0.9291 | 0.0363 | 0.0401 | 0.0431 | 0.0398 | 3.14 |
| Cl a | 0.1589 | 0.3218 | 0.9419 | 0.0323 | 0.0463 | 0.0945 | 0.0577 | 4.56 |
| Cl a | 0.5524 | 0.2687 | 0.8529 | 0.0371 | 0.0434 | 0.0531 | 0.0445 | 3.51 |
| Cl a | 0.4262 | 0.3104 | 0.1377 | 0.0412 | 0.0636 | 0.0646 | 0.0565 | 4.46 |
| Cl a | 0.3363 | 0.0057 | 0.0459 | 0.0341 | 0.0443 | 0.0549 | 0.0444 | 3.51 |
| Cl a | 0.0899 | 0.2845 | 0.3838 | 0.0283 | 0.0537 | 0.0561 | 0.0460 | 3.63 |
| Cl a | 0.7230 | 0.3454 | 0.5319 | 0.0289 | 0.0544 | 0.0822 | 0.0552 | 4.36 |
| Cl a | 0.7889 | 0.3422 | 0.2570 | 0.0372 | 0.0428 | 0.0582 | 0.0461 | 3.64 |
| Cl a | 0.1109 | 0.6583 | 0.2031 | 0.0454 | 0.0681 | 0.0834 | 0.0656 | 5.18 |
| Cl a | 0.5040 | 0.0616 | 0.3318 | 0.0355 | 0.0422 | 0.0776 | 0.0518 | 4.09 |
| Cl a | 0.9462 | 0.0164 | 0.1549 | 0.0342 | 0.0515 | 0.0745 | 0.0534 | 4.22 |
| Cl a | 0.8238 | 0.0170 | 0.4347 | 0.0261 | 0.0338 | 0.0424 | 0.0341 | 2.69 |
| Cl a | 0.6653 | 0.6931 | 0.4113 | 0.0280 | 0.0460 | 0.0613 | 0.0451 | 3.56 |
| Cl a | 0.4704 | 0.8858 | 0.5879 | 0.0298 | 0.0369 | 0.0680 | 0.0449 | 3.54 |
| Cl a | 0.2879 | 0.0303 | 0.8000 | 0.0294 | 0.0445 | 0.0791 | 0.0510 | 4.03 |
| Cl a | 0.1066 | 0.9997 | 0.5898 | 0.0294 | 0.0349 | 0.0698 | 0.0447 | 3.53 |
| Cl a | 0.3165 | 0.3127 | 0.6009 | 0.0309 | 0.0689 | 0.0728 | 0.0576 | 4.54 |
| K a | 0.1041 | 0.3604 | 0.1598 | 0.0344 | 0.0649 | 0.0911 | 0.0635 | 5.01 |
| Zn a | 0.5211 | 0.8495 | 0.0177 | 0.0348 | 0.0389 | 0.0513 | 0.0417 | 3.29 |
| Zn a | 0.8498 | 0.2565 | 0.3981 | 0.0287 | 0.0388 | 0.0442 | 0.0372 | 2.94 |
| Zn a | 0.1679 | 0.1512 | 0.6921 | 0.0317 | 0.0417 | 0.0467 | 0.0400 | 3.16 |
| Zn a | 0.6088 | 0.9201 | 0.4249 | 0.0287 | 0.0355 | 0.0397 | 0.0346 | 2.73 |
| Zn a | 0.3356 | 0.1751 | 0.9134 | 0.0325 | 0.0380 | 0.0468 | 0.0391 | 3.09 |
| Zn a | 0.2354 | 0.8057 | 0.6000 | 0.0350 | 0.0368 | 0.0389 | 0.0369 | 2.92 |
| Cs a | 0.7095 | 0.0428 | 0.6908 | 0.0279 | 0.0474 | 0.0626 | 0.0460 | 3.63 |
| Cs a | 0.7760 | 0.2409 | 0.0161 | 0.0341 | 0.0361 | 0.0564 | 0.0422 | 3.33 |
| Cs a | 0.0553 | 0.7983 | 0.9690 | 0.0379 | 0.0442 | 0.0828 | 0.0550 | 4.34 |
| Cs a | 0.1807 | 0.9536 | 0.3091 | 0.0344 | 0.0481 | 0.0572 | 0.0466 | 3.68 |
| Cs a | 0.4469 | 0.4257 | 0.3570 | 0.0317 | 0.0432 | 0.0943 | 0.0564 | 4.46 |
| Cs a | 0.5016 | 0.5401 | 0.6961 | 0.0332 | 0.0441 | 0.0792 | 0.0521 | 4.12 |
| Au a | 0.8041 | 0.6413 | 0.8144 | 0.0365 | 0.0387 | 0.2237 | 0.0996 | 7.87 |
| Au a | 0.7427 | 0.8836 | 0.1777 | 0.0301 | 0.0416 | 0.0708 | 0.0475 | 3.75 |
| Au a | 0.4310 | 0.5053 | 0.0327 | 0.0334 | 0.0379 | 0.0666 | 0.0460 | 3.63 |
| Au a | 0.8854 | 0.6799 | 0.3006 | 0.0355 | 0.0494 | 0.0516 | 0.0455 | 3.59 |
| Tl a | 0.0167 | 0.4697 | 0.5867 | 0.0432 | 0.0482 | 0.1074 | 0.0663 | 5.23 |

| T (K) | Mean U of Cl | Mean U of K | Mean U of Zn | Mean U of Cs | Mean U of Au | Mean U of Tl |
| --- | --- | --- | --- | --- | --- | --- |
| 0 | 0.0050 | 0.0055 | 0.0032 | 0.0031 | 0.0027 | 0.0031 |
| 100 | 0.0193 | 0.0220 | 0.0132 | 0.0168 | 0.0201 | 0.0223 |
| 200 | 0.0370 | 0.0426 | 0.0257 | 0.0332 | 0.0398 | 0.0442 |
| 300 | 0.0550 | 0.0635 | 0.0383 | 0.0497 | 0.0596 | 0.0663 |
| 400 | 0.0732 | 0.0844 | 0.0509 | 0.0662 | 0.0795 | 0.0883 |
| 600 | 0.1095 | 0.1264 | 0.0762 | 0.0993 | 0.1192 | 0.1324 |
| 900 | 0.1641 | 0.1895 | 0.1142 | 0.1489 | 0.1788 | 0.1986 |

#### The strongest X-ray line, worked through

For −1 1 2, d = 4.5791 Å, so 2θ = 19.37° and sin θ/λ = 0.1092 per Å. Each element's sum is over its atoms in the calculated cell of 42, and holds their phases and thermal factors.

| Element | f (electrons) | Sum, real part | Imaginary part |
| --- | --- | --- | --- |
| Cl | 14.95 | 5.438 | 2.650 |
| K | 16.46 | −0.850 | −0.439 |
| Zn | 27.62 | −0.842 | 1.381 |
| Cs | 50.00 | −3.521 | −1.690 |
| Au | 74.54 | −1.995 | 1.546 |
| Tl | 76.15 | −0.658 | −0.669 |

Adding f times each sum gives |F| = 334.7 electrons. The line's strength is |F|² times the number of equivalent reflections, 2, times the Lorentz and polarisation factor (1 + cos²2θ)/(sin²θ·cos θ) = 67.8. Neutrons have the same form without the factor 1 + cos²2θ.

#### Lines

From 2θ = 3.1° to 70°, 754 distinct reflections reach 1% of the strongest for X-rays or for neutrons. These are the 150 strongest. Reflections that overlap are listed apart.

| h k l | d (Å) | 2θ (°) | Equivalents | X-ray F (electrons) | X-ray strength (strongest = 100) | Neutron F (fm) | Neutron strength (strongest = 100) |
| --- | --- | --- | --- | --- | --- | --- | --- |
| 0 0 1 | 13.4120 | 6.59 | 2 | 40.6 | 13.1 | 3.9 | 1.1 |
| 0 1 0 | 9.8266 | 8.99 | 2 | 137.2 | 80.0 | 18.1 | 12.4 |
| 1 0 0 | 9.2971 | 9.51 | 2 | 127.5 | 61.8 | 7.9 | 2.1 |
| 1 0 1 | 8.6210 | 10.25 | 2 | 56.1 | 10.3 | 1.5 | 0.1 |
| 0 1 1 | 8.3909 | 10.53 | 2 | 72.6 | 16.3 | 4.7 | 0.6 |
| 0 1 −1 | 7.5319 | 11.74 | 2 | 103.6 | 26.6 | 7.5 | 1.3 |
| 1 0 −1 | 6.9334 | 12.76 | 2 | 146.1 | 44.8 | 48.5 | 44.5 |
| 1 −1 0 | 6.8149 | 12.98 | 2 | 95.2 | 18.3 | 10.0 | 1.8 |
| 1 1 0 | 6.6936 | 13.22 | 2 | 87.7 | 15.0 | 25.9 | 11.9 |
| 1 1 1 | 6.6677 | 13.27 | 2 | 136.1 | 35.8 | 3.4 | 0.2 |
| 1 −1 1 | 6.3082 | 14.03 | 2 | 148.2 | 38.0 | 36.7 | 21.1 |
| 1 0 2 | 6.1477 | 14.40 | 2 | 147.2 | 35.5 | 51.0 | 38.8 |
| −1 1 1 | 5.8669 | 15.09 | 2 | 93.2 | 12.9 | 11.2 | 1.7 |
| 0 1 2 | 5.8552 | 15.12 | 2 | 95.2 | 13.5 | 15.9 | 3.4 |
| 1 1 2 | 5.4405 | 16.28 | 2 | 172.7 | 38.0 | 23.7 | 6.6 |
| 0 1 −2 | 5.2692 | 16.81 | 2 | 93.8 | 10.5 | 15.4 | 2.6 |
| 1 −1 2 | 5.0097 | 17.69 | 2 | 165.7 | 29.5 | 14.8 | 2.2 |
| 1 0 −2 | 4.9294 | 17.98 | 2 | 101.0 | 10.6 | 7.1 | 0.5 |
| 0 2 0 | 4.9133 | 18.04 | 2 | 48.8 | 2.5 | 32.0 | 9.8 |
| 0 2 1 | 4.7914 | 18.50 | 2 | 105.6 | 10.9 | 27.3 | 6.8 |
| 2 0 0 | 4.6485 | 19.08 | 2 | 96.5 | 8.6 | 23.9 | 4.9 |
| −1 1 2 | 4.5791 | 19.37 | 2 | 334.7 | 100.0 | 28.7 | 6.8 |
| 0 0 3 | 4.4707 | 19.84 | 2 | 264.8 | 59.6 | 23.4 | 4.3 |
| 0 2 −1 | 4.4540 | 19.92 | 2 | 298.8 | 75.3 | 26.1 | 5.4 |
| 1 −2 0 | 4.3766 | 20.27 | 2 | 196.0 | 31.2 | 24.5 | 4.6 |
| 1 2 1 | 4.3751 | 20.28 | 2 | 289.7 | 68.1 | 8.8 | 0.6 |
| 1 2 0 | 4.3120 | 20.58 | 2 | 153.4 | 18.5 | 21.9 | 3.5 |
| 0 1 3 | 4.2543 | 20.86 | 2 | 137.4 | 14.5 | 15.0 | 1.6 |
| 2 −1 0 | 4.2316 | 20.98 | 2 | 311.8 | 73.6 | 21.5 | 3.3 |
| 1 1 3 | 4.2184 | 21.04 | 2 | 226.4 | 38.5 | 45.5 | 14.6 |
| 0 2 2 | 4.1955 | 21.16 | 2 | 84.5 | 5.3 | 44.8 | 14.1 |
| 2 1 0 | 4.1731 | 21.27 | 2 | 296.9 | 64.8 | 12.3 | 1.1 |
| 1 −2 1 | 4.1697 | 21.29 | 2 | 129.4 | 12.3 | 14.5 | 1.5 |
| 2 0 −1 | 4.1105 | 21.60 | 2 | 132.4 | 12.5 | 45.5 | 13.9 |
| 2 1 2 | 4.0311 | 22.03 | 2 | 373.2 | 95.2 | 17.7 | 2.0 |
| 1 −1 3 | 3.9020 | 22.77 | 2 | 233.7 | 34.9 | 39.9 | 9.7 |
| −2 1 1 | 3.8622 | 23.01 | 2 | 136.1 | 11.6 | 13.2 | 1.0 |
| 0 2 −2 | 3.7659 | 23.61 | 2 | 304.3 | 54.8 | 55.8 | 17.6 |
| 2 1 −1 | 3.7257 | 23.86 | 2 | 180.2 | 18.8 | 61.9 | 21.2 |
| 1 0 −3 | 3.7108 | 23.96 | 2 | 284.8 | 46.5 | 12.0 | 0.8 |
| 1 −2 2 | 3.6775 | 24.18 | 2 | 225.5 | 28.6 | 29.9 | 4.8 |
| 2 0 3 | 3.6694 | 24.24 | 2 | 163.6 | 15.0 | 7.5 | 0.3 |
| −1 2 2 | 3.6529 | 24.35 | 2 | 125.9 | 8.8 | 41.2 | 9.1 |
| −1 1 3 | 3.5933 | 24.76 | 2 | 145.8 | 11.4 | 22.2 | 2.6 |
| 2 1 3 | 3.5295 | 25.21 | 2 | 173.6 | 15.5 | 45.8 | 10.5 |
| 1 2 3 | 3.4811 | 25.57 | 2 | 206.2 | 21.3 | 58.7 | 16.8 |
| 2 0 −2 | 3.4667 | 25.68 | 2 | 191.1 | 18.1 | 36.3 | 6.3 |
| 2 2 1 | 3.4490 | 25.81 | 2 | 207.3 | 21.1 | 39.8 | 7.6 |
| 2 −2 1 | 3.3756 | 26.38 | 2 | 178.6 | 14.9 | 28.7 | 3.8 |
| 1 1 −3 | 3.3613 | 26.50 | 2 | 228.5 | 24.2 | 19.7 | 1.8 |
| 2 −1 3 | 3.3525 | 26.57 | 2 | 289.8 | 38.8 | 73.3 | 24.3 |
| 2 2 0 | 3.3468 | 26.61 | 2 | 267.0 | 32.8 | 30.8 | 4.3 |
| −2 1 2 | 3.3454 | 26.62 | 2 | 237.8 | 26.0 | 49.9 | 11.2 |
| 2 2 2 | 3.3339 | 26.72 | 2 | 186.7 | 15.9 | 37.3 | 6.2 |
| 1 2 −2 | 3.3294 | 26.75 | 2 | 113.5 | 5.9 | 77.5 | 26.8 |
| 0 1 4 | 3.2888 | 27.09 | 2 | 247.0 | 27.0 | 60.6 | 16.0 |
| 0 3 0 | 3.2755 | 27.20 | 2 | 101.1 | 4.5 | 111.3 | 53.4 |
| −2 2 1 | 3.2341 | 27.56 | 2 | 278.0 | 33.0 | 114.5 | 55.1 |
| 2 −2 2 | 3.1541 | 28.27 | 2 | 272.3 | 30.0 | 71.6 | 20.6 |
| 1 −2 3 | 3.1390 | 28.41 | 2 | 300.9 | 36.3 | 93.1 | 34.4 |
| 0 2 −3 | 3.1353 | 28.45 | 2 | 162.1 | 10.5 | 64.4 | 16.4 |
| 1 −1 4 | 3.1214 | 28.57 | 2 | 338.4 | 45.3 | 141.2 | 78.4 |
| 1 3 1 | 3.1204 | 28.58 | 2 | 130.7 | 6.8 | 52.6 | 10.9 |
| −1 2 3 | 3.1161 | 28.62 | 2 | 405.9 | 64.9 | 102.7 | 41.4 |
| 1 −3 0 | 3.1070 | 28.71 | 2 | 304.5 | 36.3 | 50.0 | 9.7 |
| 0 3 −1 | 3.1024 | 28.75 | 2 | 239.3 | 22.3 | 51.9 | 10.5 |
| 3 0 0 | 3.0990 | 28.78 | 2 | 330.4 | 42.5 | 79.0 | 24.2 |
| 3 0 2 | 3.0961 | 28.81 | 2 | 214.7 | 17.9 | 45.1 | 7.9 |
| 0 3 2 | 3.0836 | 28.93 | 2 | 318.9 | 39.2 | 49.3 | 9.3 |
| 2 2 −1 | 3.0772 | 28.99 | 2 | 160.4 | 9.9 | 32.7 | 4.1 |
| 2 0 4 | 3.0739 | 29.03 | 2 | 163.4 | 10.2 | 21.8 | 1.8 |
| 2 2 3 | 3.0572 | 29.19 | 2 | 249.0 | 23.4 | 102.4 | 39.6 |
| −1 3 1 | 3.0473 | 29.28 | 2 | 367.2 | 50.6 | 59.6 | 13.3 |
| 3 1 1 | 3.0360 | 29.40 | 2 | 384.2 | 54.9 | 163.8 | 100.0 |
| 2 1 4 | 3.0133 | 29.62 | 2 | 164.3 | 9.9 | 24.6 | 2.2 |
| 1 3 2 | 3.0073 | 29.68 | 2 | 314.8 | 36.1 | 91.7 | 30.7 |
| 3 1 2 | 2.9823 | 29.94 | 2 | 296.4 | 31.5 | 84.1 | 25.4 |
| 3 −1 0 | 2.9709 | 30.05 | 2 | 211.2 | 15.8 | 56.9 | 11.6 |
| 1 2 4 | 2.9574 | 30.20 | 2 | 521.7 | 95.6 | 146.9 | 76.4 |
| −2 2 2 | 2.9335 | 30.45 | 2 | 242.4 | 20.3 | 61.6 | 13.2 |
| 0 2 4 | 2.9276 | 30.51 | 2 | 171.7 | 10.1 | 69.8 | 16.9 |
| −1 1 4 | 2.9071 | 30.73 | 2 | 236.0 | 18.9 | 55.3 | 10.5 |
| 1 3 −1 | 2.8828 | 31.00 | 2 | 42.8 | 0.6 | 57.8 | 11.3 |
| 3 0 −1 | 2.8783 | 31.05 | 2 | 257.6 | 22.0 | 45.0 | 6.8 |
| 2 −1 4 | 2.8600 | 31.25 | 2 | 279.5 | 25.5 | 45.4 | 6.8 |
| −2 1 3 | 2.8538 | 31.32 | 2 | 350.1 | 39.8 | 92.9 | 28.5 |
| 2 −2 3 | 2.8353 | 31.53 | 2 | 163.9 | 8.6 | 27.8 | 2.5 |
| 1 2 −3 | 2.8272 | 31.62 | 2 | 217.3 | 15.0 | 28.2 | 2.6 |
| 0 3 −2 | 2.8204 | 31.70 | 2 | 235.5 | 17.5 | 10.8 | 0.4 |
| −3 1 1 | 2.7933 | 32.02 | 2 | 99.5 | 3.1 | 55.3 | 9.7 |
| 1 3 3 | 2.7782 | 32.19 | 2 | 204.1 | 12.8 | 38.8 | 4.7 |
| 1 0 5 | 2.7505 | 32.53 | 2 | 192.3 | 11.1 | 39.0 | 4.7 |
| 1 1 −4 | 2.7440 | 32.61 | 2 | 236.6 | 16.7 | 73.6 | 16.6 |
| 2 2 −2 | 2.7414 | 32.64 | 2 | 219.7 | 14.3 | 60.9 | 11.4 |
| 2 3 1 | 2.7225 | 32.87 | 2 | 377.1 | 41.6 | 62.8 | 11.9 |
| 3 −1 3 | 2.7176 | 32.93 | 2 | 171.1 | 8.5 | 51.8 | 8.1 |
| 2 −3 0 | 2.7005 | 33.15 | 2 | 269.7 | 20.9 | 66.8 | 13.3 |
| 0 0 5 | 2.6824 | 33.38 | 2 | 167.1 | 7.9 | 69.7 | 14.3 |
| 1 −2 4 | 2.6711 | 33.52 | 2 | 245.2 | 16.9 | 64.6 | 12.2 |
| 2 −3 1 | 2.6682 | 33.56 | 2 | 209.1 | 12.2 | 70.8 | 14.6 |
| 3 −2 1 | 2.6617 | 33.64 | 2 | 291.7 | 23.7 | 105.5 | 32.2 |
| 2 3 0 | 2.6552 | 33.73 | 2 | 234.1 | 15.2 | 53.3 | 8.2 |
| −1 2 4 | 2.6523 | 33.77 | 2 | 214.7 | 12.7 | 64.3 | 11.9 |
| −2 3 1 | 2.6271 | 34.10 | 2 | 113.4 | 3.5 | 64.6 | 11.8 |
| 3 0 −2 | 2.5958 | 34.52 | 2 | 233.3 | 14.3 | 52.5 | 7.6 |
| 3 1 4 | 2.5509 | 35.15 | 2 | 207.3 | 10.9 | 30.4 | 2.5 |
| 0 2 5 | 2.4748 | 36.27 | 2 | 224.8 | 11.9 | 31.6 | 2.5 |
| 2 0 −4 | 2.4647 | 36.42 | 2 | 216.6 | 11.0 | 72.5 | 13.1 |
| 3 −1 4 | 2.4617 | 36.47 | 2 | 280.6 | 18.4 | 61.4 | 9.4 |
| 1 4 1 | 2.3982 | 37.47 | 2 | 229.8 | 11.6 | 59.3 | 8.4 |
| 4 0 2 | 2.3705 | 37.93 | 2 | 275.4 | 16.2 | 33.0 | 2.5 |
| 1 4 2 | 2.3568 | 38.15 | 2 | 170.7 | 6.2 | 72.0 | 11.9 |
| 2 −3 3 | 2.3536 | 38.21 | 2 | 220.3 | 10.2 | 37.6 | 3.2 |
| 4 −1 1 | 2.3158 | 38.86 | 2 | 281.1 | 16.0 | 29.5 | 1.9 |
| 3 0 −3 | 2.3111 | 38.94 | 2 | 169.1 | 5.8 | 67.4 | 10.1 |
| 1 0 6 | 2.2962 | 39.20 | 2 | 304.0 | 18.4 | 44.0 | 4.2 |
| 3 3 1 | 2.2925 | 39.27 | 2 | 280.2 | 15.6 | 30.8 | 2.1 |
| 3 3 2 | 2.2894 | 39.32 | 2 | 158.2 | 4.9 | 64.7 | 9.1 |
| −1 4 2 | 2.2847 | 39.41 | 2 | 246.4 | 11.9 | 71.8 | 11.2 |
| 3 −3 0 | 2.2716 | 39.64 | 2 | 222.7 | 9.6 | 35.1 | 2.6 |
| 0 2 −5 | 2.2500 | 40.04 | 2 | 213.6 | 8.7 | 39.1 | 3.2 |
| 4 1 3 | 2.2482 | 40.08 | 2 | 216.0 | 8.8 | 49.8 | 5.2 |
| 1 3 5 | 2.2311 | 40.39 | 2 | 230.6 | 9.9 | 28.3 | 1.7 |
| 0 4 −2 | 2.2270 | 40.47 | 2 | 275.0 | 14.0 | 44.9 | 4.2 |
| 3 1 −3 | 2.2146 | 40.71 | 2 | 262.1 | 12.6 | 41.3 | 3.5 |
| 1 −1 6 | 2.1827 | 41.33 | 2 | 313.7 | 17.4 | 31.9 | 2.0 |
| 2 −4 1 | 2.1623 | 41.74 | 2 | 238.5 | 9.8 | 64.3 | 8.1 |
| 4 1 −1 | 2.1368 | 42.26 | 2 | 237.5 | 9.5 | 44.4 | 3.8 |
| 4 −2 2 | 2.1172 | 42.67 | 2 | 251.4 | 10.4 | 28.6 | 1.5 |
| 4 2 0 | 2.0866 | 43.33 | 2 | 260.9 | 10.8 | 37.9 | 2.6 |
| 3 0 6 | 2.0492 | 44.16 | 2 | 301.5 | 13.9 | 57.1 | 5.8 |
| −4 1 2 | 2.0324 | 44.54 | 2 | 174.2 | 4.5 | 96.3 | 16.2 |
| 1 −3 5 | 2.0004 | 45.30 | 2 | 221.9 | 7.1 | 74.6 | 9.4 |
| 4 0 5 | 1.9975 | 45.37 | 2 | 142.7 | 2.9 | 75.0 | 9.5 |
| −2 4 3 | 1.9598 | 46.29 | 2 | 200.5 | 5.5 | 80.3 | 10.5 |
| −3 3 3 | 1.9556 | 46.39 | 2 | 294.5 | 11.8 | 35.9 | 2.1 |
| 3 4 1 | 1.9528 | 46.47 | 2 | 102.1 | 1.4 | 83.2 | 11.2 |
| 1 −4 4 | 1.8989 | 47.87 | 2 | 262.4 | 8.7 | 127.2 | 24.9 |
| 3 −4 2 | 1.8932 | 48.02 | 2 | 242.8 | 7.4 | 78.5 | 9.5 |
| 3 4 4 | 1.8505 | 49.20 | 2 | 287.1 | 9.8 | 44.8 | 3.0 |
| 3 1 7 | 1.8290 | 49.82 | 2 | 216.3 | 5.4 | 105.4 | 16.0 |
| 2 5 3 | 1.7919 | 50.92 | 2 | 218.2 | 5.3 | 85.2 | 10.1 |
| 5 −2 2 | 1.7703 | 51.59 | 2 | 24.7 | 0.1 | 84.4 | 9.7 |
| −5 1 1 | 1.7682 | 51.65 | 2 | 334.3 | 11.9 | 113.1 | 17.4 |
| 4 3 5 | 1.7599 | 51.91 | 2 | 255.8 | 6.9 | 113.5 | 17.4 |
| 4 2 −3 | 1.7301 | 52.88 | 2 | 184.8 | 3.5 | 84.9 | 9.4 |
| −1 4 6 | 1.6742 | 54.79 | 2 | 243.8 | 5.6 | 85.7 | 9.1 |
| 4 −3 5 | 1.6557 | 55.45 | 2 | 197.6 | 3.6 | 99.0 | 11.9 |
| −1 3 7 | 1.6535 | 55.53 | 2 | 261.5 | 6.2 | 95.9 | 11.1 |
| 2 5 −3 | 1.5677 | 58.86 | 2 | 180.0 | 2.6 | 90.9 | 9.1 |

### Limits

As a test, six supercells were drawn from the harmonic phonons' own distribution of displacements, with zero-point motion. This is the rms force that the harmonic constants miss in them, as a share of the whole, at the first of 100, 300 and 600 K where it passes 40%. A large share need not shift an element's mean frequency much.

| T (K) | All atoms of ordering S3 | Cl | K | Zn | Cs | Au | Tl |
| --- | --- | --- | --- | --- | --- | --- | --- |
| 300 | 38% | 39% | 48% | 38% | 45% | 28% | 48% |
| 600 | 53% | 53% | 76% | 45% | 67% | 48% | 70% |

| T (K) | All atoms of ordering F3-2 | Cl | K | Zn | Cs | Au | Tl |
| --- | --- | --- | --- | --- | --- | --- | --- |
| 300 | 38% | 39% | 39% | 36% | 46% | 33% | 53% |
| 600 | 74% | 74% | 94% | 47% | 63% | 39% | 94% |

Texture, absorption, anomalous scattering and diffuse scattering are left out. No thermal expansion could be calculated for ordering F3-2, so its cell is the static one, and a warm sample's lines would shift. Each ordering is periodic, so lines that come only from its order would be weaker, broader or absent in a disordered sample. With the force constants interpolated between the supercell's own wave vectors, ordering S3 has imaginary modes down to 0.09i THz, which are left out of any sum that meets them. At q = (0, 1/5, 0) in the conventional cell's reciprocal axes, interpolation gives 0.09i THz, and a supercell that holds that wave vector gives 0.18 THz. So that mode is an artefact of the interpolation. With the force constants interpolated between the supercell's own wave vectors, ordering F3-2 has imaginary modes down to 0.08i THz, which are left out of any sum that meets them. At q = (−1/15, −1/15, −4/15) in the conventional cell's reciprocal axes, interpolation gives 0.08i THz, and a supercell that holds that wave vector gives 0.14 THz. So that mode is an artefact of the interpolation. In ordering S3 53% of the rms force at 600 K isn't harmonic, so its values at that temperature and above are rough. For Tl in ordering S3 48% of the rms force isn't harmonic at 300 K, so that element's motion is rough from there. In ordering F3-2 74% of the rms force at 600 K isn't harmonic, so its values at that temperature and above are rough. For Tl in ordering F3-2 53% of the rms force isn't harmonic at 300 K, so that element's motion is rough from there. No separate long-range electric term is added to the phonons, so the splitting of longitudinal from transverse optical modes is missing at Γ and rough near it.



Further known sources of error: the form of the fit or interpolation.
